# Simulated properties of K3AgSe2O6, polymorph S21

The nominal charges in K3AgSe2O6 are K +1, Ag +1, Se +4 and O -2. A structure search gave the polymorphs and their orderings their names. “The learned potential” is the interatomic potential of that search. These logs supplement a report on the compound, whose other calculations supply the inputs that aren't derived here.

S21, an ordered state, as relaxed in r²SCAN+rVV10 with no U, in fractional coordinates:
Pc; a 5.340, b 7.267, c 11.698, α 90.0, β 115.8, γ 90.0
K 2a 0.459 0.205 0.249
K 2a 0.534 0.677 0.251
K 2a 0.172 0.900 0.408
Ag 2a 0.826 0.401 0.086
Se 2a 0.148 0.577 0.923
Se 2a 0.849 0.058 0.581
O 2a 0.333 0.436 0.049
O 2a 0.698 0.945 0.439
O 2a 0.184 0.919 0.106
O 2a 0.831 0.423 0.426
O 2a 0.089 0.439 0.795
O 2a 0.877 0.885 0.687
K has 6 O at 2.59–2.94 Å; Ag has 4 O at 2.28–2.51 Å; Se has 3 O at 1.69–1.73 Å.
By those neighbours, the K polyhedra share corners and edges with one another and form a three-dimensional network; no two Ag share an anion; no two Se share an anion. All the bonds between cations and anions together form a three-dimensional network.

A calculation below may use another cell or other axes, or relax the structure again.

## Thermal expansion and heat capacity of polymorph S21

The phonons here are calculated in the learned interatomic potential that was used for the structure search.

A harmonic crystal doesn't expand. A real one does because its frequencies change with strain, so that straining it can lower the phonons' free energy at the cost of some elastic energy. Two routes are taken. The first expands to first order about the static structure, which gives every direction. The second finds the least of the free energy over several volumes, which also gives the bulk modulus against temperature, but it keeps the static shape of the cell at each volume. Neither includes the change of frequency that the phonons' own amplitudes bring.

### Polymorph S21

The structure (Pc, 24 atoms) was taken from DFT and relaxed again in the learned potential, since phonons need a structure at rest in the forces that are used. Its volume went from 17.033 to 17.264 Å³ per atom, a change of 1.4%, and the furthest that an atom moved within the cell was 0.058 Å. The conventional cell is then a = 5.361, b = 7.348 and c = 11.730 Å, with α = 90.0°, β = 116.3° and γ = 90.0°.

The force constants come from moving each of the 24 atoms of the primitive cell by ±0.02 Å along three axes, in a supercell of 336 atoms whose shortest repeat is 18.8 Å. On a mesh of 12×8×6 wave vectors, which avoids Γ, the frequencies reach 25.06 THz and average 8.51 THz. The lowest is 0.13 THz, so none is imaginary.

The mesh's modes are spread as follows, per atom of the crystal. Each mode is divided among the elements by their shares of its kinetic energy.

| Frequency (THz) | All | O | K | Se | Ag |
| --- | --- | --- | --- | --- | --- |
| 0.00 to 0.84 | 0.0175 | 0.0034 | 0.0039 | 0.0056 | 0.0047 |
| 0.84 to 1.67 | 0.1904 | 0.0256 | 0.0240 | 0.0429 | 0.0978 |
| 1.67 to 2.51 | 0.3163 | 0.0601 | 0.0733 | 0.0942 | 0.0887 |
| 2.51 to 3.34 | 0.2975 | 0.0704 | 0.1233 | 0.0837 | 0.0201 |
| 3.34 to 4.18 | 0.3194 | 0.0758 | 0.1696 | 0.0603 | 0.0138 |
| 4.18 to 5.01 | 0.2875 | 0.0933 | 0.1591 | 0.0287 | 0.0064 |
| 5.01 to 5.85 | 0.2416 | 0.1191 | 0.1007 | 0.0183 | 0.0036 |
| 5.85 to 6.68 | 0.1632 | 0.0803 | 0.0641 | 0.0150 | 0.0038 |
| 6.68 to 7.52 | 0.1667 | 0.1180 | 0.0289 | 0.0098 | 0.0100 |
| 10.86 to 11.69 | 0.1678 | 0.1531 | 0.0010 | 0.0135 | 0.0003 |
| 11.69 to 12.53 | 0.1655 | 0.1503 | 0.0012 | 0.0134 | 0.0005 |
| 12.53 to 13.36 | 0.0654 | 0.0521 | 0.0002 | 0.0130 | 0.0001 |
| 13.36 to 14.20 | 0.1013 | 0.0825 | 0.0006 | 0.0180 | 0.0001 |
| 20.88 to 21.72 | 0.0415 | 0.0336 | 0.0000 | 0.0079 | 0.0000 |
| 21.72 to 22.55 | 0.1319 | 0.1064 | 0.0000 | 0.0255 | 0.0000 |
| 22.55 to 23.39 | 0.0994 | 0.0804 | 0.0000 | 0.0190 | 0.0000 |
| 23.39 to 24.22 | 0.1359 | 0.1164 | 0.0001 | 0.0194 | 0.0000 |
| 24.22 to 25.06 | 0.0913 | 0.0793 | 0.0001 | 0.0119 | 0.0000 |

#### Heat capacity and entropy

With x = hν/kT, a mode adds k·x²eˣ/(eˣ − 1)² to the heat capacity, k[x/(eˣ − 1) − ln(1 − e⁻ˣ)] to the entropy, and hν/2 + kT ln(1 − e⁻ˣ) to the free energy. These are averaged over the mesh, and given per atom. The mean square frequency is 127.34 THz², which corresponds to a Debye temperature of (h/k)·√(5⟨ν²⟩/3) = 699 K.

| T (K) | Free energy (meV) | Energy (meV) | Entropy (k) | Cv (k) | Cv (J/(g K)) |
| --- | --- | --- | --- | --- | --- |
| 0 | 52.82 | 52.82 | 0.0000 | 0.0000 | 0.0000 |
| 30 | 52.69 | 53.15 | 0.1775 | 0.3917 | 0.0816 |
| 40 | 52.48 | 53.58 | 0.3210 | 0.6156 | 0.1282 |
| 50 | 52.13 | 54.20 | 0.4813 | 0.8250 | 0.1718 |
| 75 | 50.64 | 56.46 | 0.8997 | 1.2413 | 0.2585 |
| 100 | 48.27 | 59.46 | 1.2987 | 1.5298 | 0.3186 |
| 125 | 45.07 | 62.99 | 1.6638 | 1.7412 | 0.3626 |
| 150 | 41.12 | 66.93 | 1.9964 | 1.9058 | 0.3969 |
| 200 | 31.23 | 75.70 | 2.5806 | 2.1532 | 0.4484 |
| 250 | 19.01 | 85.39 | 3.0814 | 2.3332 | 0.4859 |
| 300 | 4.77 | 95.75 | 3.5193 | 2.4680 | 0.5140 |
| 350 | −11.25 | 106.61 | 3.9077 | 2.5699 | 0.5352 |
| 400 | −28.85 | 117.86 | 4.2562 | 2.6476 | 0.5514 |
| 450 | −47.88 | 129.40 | 4.5716 | 2.7074 | 0.5638 |
| 500 | −68.21 | 141.17 | 4.8594 | 2.7540 | 0.5735 |
| 600 | −112.33 | 165.21 | 5.3678 | 2.8203 | 0.5873 |
| 700 | −160.52 | 189.71 | 5.8061 | 2.8637 | 0.5964 |
| 800 | −212.24 | 214.52 | 6.1905 | 2.8934 | 0.6026 |
| 900 | −267.09 | 239.55 | 6.5326 | 2.9145 | 0.6070 |
| 1000 | −324.73 | 264.74 | 6.8405 | 2.9300 | 0.6102 |

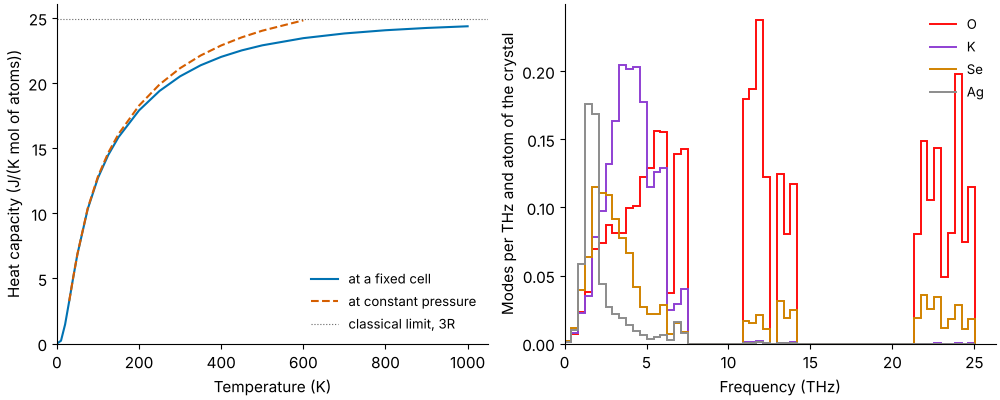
The lattice's heat capacity in S21 (left), and the density of the phonons from which it comes, divided among the elements by their shares of each mode's kinetic energy (right). The curve at constant pressure ends before the strain from warming passes 1.7% in the mean or 3% in one direction.

#### Stiffness

The cell was strained by ±0.6% in each of the six Voigt directions, with shears as engineering strains, and its atoms were relaxed each time. x, y and z are the Cartesian axes in which the conventional cell's unit vectors are a = (−1.000, 0.000, 0.000), b = (0.000, 1.000, 0.000), c = (0.443, 0.000, −0.897). Stresses are in GPa, and positive in tension.

| Strain | xx | yy | zz | yz | xz | xy | Energy (meV/atom) | Largest shift (Å) |
| --- | --- | --- | --- | --- | --- | --- | --- | --- |
| +xx | 0.280 | 0.091 | 0.132 | 0.000 | 0.029 | 0.000 | 0.091 | 0.014 |
| −xx | −0.294 | −0.095 | −0.138 | 0.000 | −0.030 | 0.000 | 0.094 | 0.013 |
| +yy | 0.091 | 0.167 | 0.136 | 0.000 | 0.024 | 0.000 | 0.054 | 0.014 |
| −yy | −0.095 | −0.176 | −0.142 | 0.000 | −0.026 | 0.000 | 0.056 | 0.014 |
| +zz | 0.134 | 0.134 | 0.413 | 0.000 | 0.033 | 0.000 | 0.134 | 0.008 |
| −zz | −0.138 | −0.145 | −0.432 | 0.000 | −0.035 | 0.000 | 0.138 | 0.009 |
| +yz | −0.001 | −0.001 | −0.002 | 0.127 | 0.000 | 0.029 | 0.041 | 0.006 |
| −yz | −0.001 | −0.001 | −0.002 | −0.127 | 0.000 | −0.029 | 0.041 | 0.006 |
| +xz | 0.029 | 0.023 | 0.033 | 0.000 | 0.105 | 0.000 | 0.033 | 0.008 |
| −xz | −0.030 | −0.026 | −0.034 | 0.000 | −0.104 | 0.000 | 0.033 | 0.008 |
| +xy | −0.001 | −0.001 | −0.001 | 0.029 | 0.000 | 0.080 | 0.026 | 0.007 |
| −xy | −0.001 | −0.001 | −0.001 | −0.029 | 0.000 | −0.080 | 0.026 | 0.007 |

Each column of the stiffness is the difference between two such stresses over 0.012. So C₁₁ = (0.280 − (−0.294))/0.012 = 47.8 GPa. Making the matrix symmetric and giving it the relaxed structure's symmetry changes no entry by more than 0.1 GPa.

| C (GPa) | xx | yy | zz | yz | xz | xy |
| --- | --- | --- | --- | --- | --- | --- |
| xx | 47.8 | 15.4 | 22.6 | 0.0 | 4.9 | 0.0 |
| yy | 15.4 | 28.6 | 23.2 | 0.0 | 4.1 | 0.0 |
| zz | 22.6 | 23.2 | 70.4 | 0.0 | 5.7 | 0.0 |
| yz | 0.0 | 0.0 | 0.0 | 21.1 | 0.0 | 4.8 |
| xz | 4.9 | 4.1 | 5.7 | 0.0 | 17.4 | 0.0 |
| xy | 0.0 | 0.0 | 0.0 | 4.8 | 0.0 | 13.3 |

Its least eigenvalue is 11.0 GPa, so it resists every strain. Its inverse is the compliance S, and one over the sum of S's upper left nine entries is the static bulk modulus under even pressure, 23.6 GPa.

#### Grüneisen parameters

The force constants were calculated again in each of the twelve strained cells. A mode with eigenvector e and angular frequency ω then has γᵢ = −⟨e|∂D/∂εᵢ|e⟩/(2ω²) = −∂ln ω/∂εᵢ, where D is the dynamical matrix, and its volume parameter is the mean of γ along x, y and z. The optical modes at Γ are these. Each tensor is given the relaxed structure's symmetry, since a supercell can have less. Modes within 0.005 THz share their mean. No separate long-range electric term is added to the phonons, so the splitting of longitudinal from transverse optical modes is missing at Γ and rough near it.

| Mode | THz | Mostly | γ xx | γ yy | γ zz | γ volume |
| --- | --- | --- | --- | --- | --- | --- |
| 4 | 1.41 | Ag 39% | 1.63 | 1.01 | −0.72 | 0.64 |
| 5 | 1.44 | Ag 81% | 0.86 | 1.75 | 4.63 | 2.41 |
| 6 | 1.65 | Ag 50% | 1.26 | 1.09 | 0.60 | 0.99 |
| 7 | 1.85 | Ag 35% | 1.26 | 1.45 | 1.08 | 1.26 |
| 8 | 1.89 | Se 35% | 2.62 | 1.91 | 1.55 | 2.03 |
| 9 | 1.94 | Ag 52% | 1.86 | 1.89 | 0.58 | 1.44 |
| 10 | 2.02 | Ag 52% | 2.61 | 1.17 | 1.81 | 1.86 |
| 11 | 2.09 | Se 34% | 1.13 | 0.69 | 0.20 | 0.67 |
| 12 | 2.10 | Se 45% | 1.72 | 1.34 | 1.35 | 1.47 |
| 13 | 2.25 | K 49% | 2.00 | 0.60 | 1.52 | 1.37 |
| 14 | 2.43 | K 42% | 1.27 | 0.39 | −0.56 | 0.36 |
| 15 | 2.61 | K 51% | 0.51 | 1.86 | 1.34 | 1.24 |
| 16 | 2.88 | K 49% | 1.40 | 0.80 | 1.24 | 1.15 |
| 17 | 2.96 | Se 56% | 0.74 | 1.57 | 1.91 | 1.41 |
| 18 | 3.00 | Se 32% | 1.69 | 1.22 | 1.95 | 1.62 |
| 19 | 3.17 | Se 35% | 0.78 | 1.50 | 2.39 | 1.56 |
| 20 | 3.27 | Se 35% | 1.26 | 0.86 | 0.49 | 0.87 |
| 21 | 3.36 | K 58% | 1.09 | 0.70 | 1.07 | 0.95 |
| 22 | 3.40 | Se 45% | 1.78 | 1.01 | 1.74 | 1.51 |
| 23 | 3.65 | K 78% | 0.49 | 1.72 | 4.02 | 2.08 |
| 24 | 3.72 | K 51% | 2.10 | 1.20 | 0.97 | 1.42 |
| 25 | 3.94 | K 58% | 1.58 | 2.12 | 2.55 | 2.08 |
| 26 | 3.94 | K 72% | 0.51 | 1.83 | 2.90 | 1.75 |
| 27 | 4.05 | K 39% | 1.33 | 0.84 | 1.30 | 1.16 |
| 28 | 4.15 | K 77% | 3.57 | 0.58 | 1.19 | 1.78 |
| 29 | 4.31 | K 69% | 1.87 | 1.36 | 2.38 | 1.87 |
| 30 | 4.34 | K 48% | 1.40 | 1.12 | 1.30 | 1.27 |
| 31 | 4.56 | K 77% | 0.99 | 1.60 | 2.78 | 1.79 |
| 32 | 4.67 | K 57% | 2.19 | 1.58 | 3.08 | 2.28 |
| 33 | 4.89 | K 47% | 2.46 | 1.21 | 1.57 | 1.75 |
| 34 | 4.89 | O 50% | 2.46 | 1.21 | 1.57 | 1.75 |
| 35 | 5.07 | O 59% | 1.30 | 1.26 | 2.21 | 1.59 |
| 36 | 5.13 | O 55% | 1.50 | 1.51 | 2.69 | 1.90 |
| 37 | 5.41 | K 57% | 2.34 | 1.03 | 1.25 | 1.54 |
| 38 | 5.47 | K 56% | 1.54 | 0.86 | 1.19 | 1.20 |
| 39 | 5.71 | K 51% | 1.31 | 1.54 | 1.31 | 1.39 |
| 40 | 5.82 | O 66% | 1.33 | 1.38 | 1.75 | 1.49 |
| 41 | 5.90 | O 68% | 0.42 | 0.64 | 1.11 | 0.72 |
| 42 | 5.92 | O 57% | 1.62 | 1.38 | 1.24 | 1.41 |
| 43 | 6.32 | O 50% | 0.48 | 1.05 | 1.56 | 1.03 |
| 44 | 6.44 | K 55% | 1.17 | 1.31 | 1.38 | 1.29 |
| 45 | 7.00 | O 76% | 2.72 | 0.92 | 1.00 | 1.55 |
| 46 | 7.13 | O 73% | 1.44 | 0.64 | 1.10 | 1.06 |
| 47 | 7.18 | O 76% | 1.54 | 0.81 | 1.26 | 1.20 |
| 48 | 7.19 | O 77% | 2.31 | 0.98 | 1.14 | 1.48 |
| 49 | 11.14 | O 91% | 0.31 | 0.34 | 0.78 | 0.48 |
| 50 | 11.20 | O 90% | 0.37 | 0.34 | 0.75 | 0.48 |
| 51 | 11.46 | O 91% | 0.35 | 0.26 | 0.34 | 0.32 |
| 52 | 11.57 | O 91% | 0.50 | 0.33 | 0.64 | 0.49 |
| 53 | 11.70 | O 92% | 0.60 | 0.34 | 0.41 | 0.45 |
| 54 | 11.83 | O 91% | 0.48 | 0.46 | 0.20 | 0.38 |
| 55 | 11.99 | O 91% | 0.31 | 0.36 | 0.43 | 0.37 |
| 56 | 12.03 | O 90% | 0.35 | 0.38 | 0.28 | 0.34 |
| 57 | 13.18 | O 80% | 0.44 | 0.16 | 0.37 | 0.32 |
| 58 | 13.20 | O 79% | 0.39 | 0.22 | 0.42 | 0.34 |
| 59 | 13.52 | O 79% | 0.32 | 0.16 | 0.33 | 0.27 |
| 60 | 13.84 | O 82% | 0.29 | 0.20 | 0.50 | 0.33 |
| 61 | 21.60 | O 81% | 0.03 | 0.05 | 0.30 | 0.13 |
| 62 | 21.71 | O 81% | −0.01 | 0.12 | 0.34 | 0.15 |
| 63 | 21.92 | O 80% | 0.04 | 0.03 | 0.26 | 0.11 |
| 64 | 22.13 | O 81% | 0.02 | 0.14 | 0.34 | 0.17 |
| 65 | 22.42 | O 81% | 0.14 | 0.12 | 0.33 | 0.20 |
| 66 | 22.89 | O 81% | 0.04 | 0.00 | 0.29 | 0.11 |
| 67 | 23.09 | O 81% | 0.02 | 0.10 | 0.34 | 0.15 |
| 68 | 23.99 | O 82% | 0.04 | 0.10 | 0.30 | 0.15 |
| 69 | 24.07 | O 89% | 0.05 | 0.15 | 0.31 | 0.17 |
| 70 | 24.22 | O 87% | 0.01 | 0.17 | 0.30 | 0.16 |
| 71 | 24.45 | O 88% | 0.03 | 0.17 | 0.28 | 0.16 |
| 72 | 24.51 | O 88% | 0.03 | 0.17 | 0.29 | 0.16 |

Over the whole mesh, with the branches numbered by frequency at each wave vector:

| Branch | Range (THz) | Mean γ | Its standard deviation | Heat capacity at 300 K (k) | Mostly |
| --- | --- | --- | --- | --- | --- |
| 1 | 0.13 to 1.33 | 1.38 | 0.35 | 0.998 | Ag 40% |
| 2 | 0.23 to 1.43 | 1.53 | 0.29 | 0.997 | Ag 49% |
| 3 | 0.47 to 1.61 | 1.41 | 0.35 | 0.996 | Ag 50% |
| 4 | 1.11 to 1.68 | 1.44 | 0.27 | 0.995 | Ag 56% |
| 5 | 1.33 to 1.76 | 1.54 | 0.33 | 0.995 | Ag 56% |
| 6 | 1.50 to 1.85 | 1.49 | 0.29 | 0.994 | Ag 50% |
| 7 | 1.66 to 1.91 | 1.39 | 0.23 | 0.993 | Ag 40% |
| 8 | 1.74 to 2.00 | 1.19 | 0.21 | 0.992 | Ag 35% |
| 9 | 1.79 to 2.17 | 1.33 | 0.28 | 0.991 | Se 33% |
| 10 | 1.87 to 2.32 | 1.45 | 0.27 | 0.991 | Se 32% |
| 11 | 2.00 to 2.49 | 1.38 | 0.26 | 0.989 | Se 34% |
| 12 | 2.10 to 2.60 | 1.26 | 0.32 | 0.988 | Se 35% |
| 13 | 2.18 to 2.70 | 1.19 | 0.24 | 0.987 | K 35% |
| 14 | 2.37 to 2.82 | 1.17 | 0.29 | 0.986 | K 34% |
| 15 | 2.63 to 2.94 | 1.19 | 0.26 | 0.984 | K 38% |
| 16 | 2.69 to 3.00 | 1.30 | 0.25 | 0.983 | K 40% |
| 17 | 2.80 to 3.11 | 1.35 | 0.21 | 0.981 | K 44% |
| 18 | 2.93 to 3.20 | 1.40 | 0.18 | 0.980 | K 47% |
| 19 | 3.02 to 3.35 | 1.37 | 0.15 | 0.979 | K 46% |
| 20 | 3.12 to 3.44 | 1.40 | 0.21 | 0.977 | K 47% |
| 21 | 3.33 to 3.59 | 1.62 | 0.18 | 0.975 | K 51% |
| 22 | 3.38 to 3.64 | 1.68 | 0.17 | 0.974 | K 49% |
| 23 | 3.56 to 3.73 | 1.68 | 0.18 | 0.972 | K 58% |
| 24 | 3.68 to 3.84 | 1.66 | 0.16 | 0.971 | K 56% |
| 25 | 3.81 to 4.02 | 1.64 | 0.15 | 0.968 | K 54% |
| 26 | 3.87 to 4.08 | 1.67 | 0.13 | 0.967 | K 55% |
| 27 | 3.98 to 4.17 | 1.62 | 0.21 | 0.965 | K 49% |
| 28 | 4.10 to 4.34 | 1.71 | 0.20 | 0.963 | K 55% |
| 29 | 4.17 to 4.48 | 1.66 | 0.19 | 0.961 | K 54% |
| 30 | 4.25 to 4.53 | 1.68 | 0.24 | 0.959 | K 57% |
| 31 | 4.45 to 4.65 | 1.86 | 0.14 | 0.957 | K 60% |
| 32 | 4.54 to 4.72 | 1.86 | 0.14 | 0.955 | K 57% |
| 33 | 4.67 to 4.87 | 1.82 | 0.12 | 0.953 | K 53% |
| 34 | 4.71 to 4.96 | 1.78 | 0.11 | 0.951 | K 49% |
| 35 | 4.89 to 5.18 | 1.48 | 0.13 | 0.947 | K 47% |
| 36 | 5.00 to 5.31 | 1.42 | 0.18 | 0.945 | O 45% |
| 37 | 5.17 to 5.55 | 1.39 | 0.14 | 0.941 | O 52% |
| 38 | 5.30 to 5.65 | 1.35 | 0.14 | 0.938 | O 52% |
| 39 | 5.48 to 5.86 | 1.42 | 0.13 | 0.935 | O 48% |
| 40 | 5.62 to 5.93 | 1.29 | 0.12 | 0.932 | O 48% |
| 41 | 5.68 to 6.15 | 1.32 | 0.12 | 0.929 | O 52% |
| 42 | 5.75 to 6.20 | 1.26 | 0.12 | 0.926 | O 53% |
| 43 | 5.98 to 6.37 | 1.23 | 0.13 | 0.922 | O 47% |
| 44 | 6.10 to 6.42 | 1.16 | 0.16 | 0.920 | O 48% |
| 45 | 6.79 to 7.12 | 1.16 | 0.17 | 0.904 | O 72% |
| 46 | 6.84 to 7.16 | 1.11 | 0.10 | 0.902 | O 69% |
| 47 | 6.99 to 7.29 | 1.37 | 0.12 | 0.898 | O 71% |
| 48 | 7.10 to 7.42 | 1.37 | 0.10 | 0.895 | O 71% |
| 49 | 11.14 to 11.24 | 0.49 | 0.01 | 0.771 | O 91% |
| 50 | 11.18 to 11.29 | 0.51 | 0.02 | 0.769 | O 91% |
| 51 | 11.45 to 11.59 | 0.36 | 0.03 | 0.760 | O 92% |
| 52 | 11.46 to 11.66 | 0.40 | 0.03 | 0.757 | O 91% |
| 53 | 11.68 to 11.91 | 0.40 | 0.03 | 0.751 | O 91% |
| 54 | 11.75 to 11.94 | 0.40 | 0.03 | 0.748 | O 91% |
| 55 | 12.00 to 12.25 | 0.39 | 0.02 | 0.737 | O 91% |
| 56 | 12.04 to 12.40 | 0.40 | 0.03 | 0.735 | O 91% |
| 57 | 13.18 to 13.38 | 0.34 | 0.01 | 0.697 | O 80% |
| 58 | 13.22 to 13.42 | 0.33 | 0.02 | 0.693 | O 80% |
| 59 | 13.51 to 13.95 | 0.32 | 0.02 | 0.678 | O 81% |
| 60 | 13.71 to 14.06 | 0.33 | 0.02 | 0.673 | O 82% |
| 61 | 21.52 to 21.76 | 0.13 | 0.01 | 0.401 | O 81% |
| 62 | 21.70 to 22.02 | 0.13 | 0.01 | 0.395 | O 81% |
| 63 | 21.91 to 22.25 | 0.14 | 0.03 | 0.388 | O 80% |
| 64 | 22.09 to 22.47 | 0.16 | 0.03 | 0.381 | O 81% |
| 65 | 22.40 to 22.97 | 0.14 | 0.02 | 0.369 | O 81% |
| 66 | 22.77 to 23.04 | 0.13 | 0.01 | 0.363 | O 81% |
| 67 | 23.11 to 23.73 | 0.15 | 0.00 | 0.349 | O 81% |
| 68 | 23.50 to 24.02 | 0.15 | 0.01 | 0.338 | O 82% |
| 69 | 24.03 to 24.19 | 0.17 | 0.00 | 0.329 | O 89% |
| 70 | 24.09 to 24.30 | 0.17 | 0.00 | 0.327 | O 88% |
| 71 | 24.42 to 24.95 | 0.17 | 0.01 | 0.312 | O 87% |
| 72 | 24.49 to 25.06 | 0.17 | 0.01 | 0.310 | O 87% |

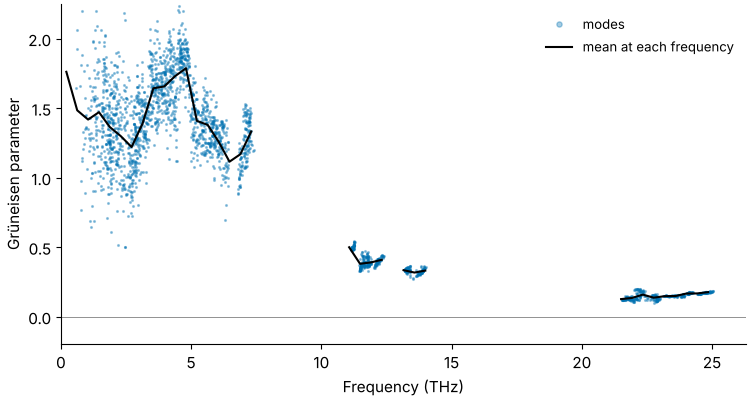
The volume Grüneisen parameters of 2,500 modes of S21 picked at random from the mesh, of which 4 lie outside the plot. A positive one softens as the crystal swells. Modes with a negative one hold 0.0% of the heat capacity at 300 K.

#### Expansion to first order

Warming at a fixed cell builds up a thermal pressure, positive in compression, whose slope with temperature is Σ c·γᵢ/V over the modes, where c is a mode's heat capacity. Letting the cell yield turns that into α = S·Σ c·γ/V. At 300 K, Cv = 2.4680 k per atom and V = 17.264 Å³ per atom, so Cv/V = 1.9737 MPa/K.

| Direction | γ, weighted by heat capacity | Thermal pressure's slope (MPa/K) | α (10⁻⁶/K) |
| --- | --- | --- | --- |
| xx | 1.303 | 2.572 | 35.50 |
| yy | 1.002 | 1.978 | 41.21 |
| zz | 1.287 | 2.541 | 11.40 |
| yz | 0.000 | 0.000 | 0.00 |
| xz | 0.175 | 0.346 | −3.68 |
| xy | 0.000 | 0.000 | 0.00 |

The first three add up to a volume coefficient of 88.1×10⁻⁶/K, and the shears are engineering strains. The tensor's principal values are 11.3, 35.6, 41.2×10⁻⁶/K. Zero-point motion alone swells the static cell by 1.03% in volume. The heat capacity at constant pressure adds T·V·α·C·α, which is 0.0752 k per atom at 300 K.

| T (K) | γ = αBV/Cv | α along a (10⁻⁶/K) | along b | along c | α volume | Volume over the static one (%) | Cp (J/(K mol of atoms)) |
| --- | --- | --- | --- | --- | --- | --- | --- |
| 30 | 1.369 | 6.49 | 11.21 | 2.61 | 18.15 | 1.050 | 3.259 |
| 40 | 1.345 | 10.72 | 15.82 | 4.64 | 28.02 | 1.073 | 5.126 |
| 50 | 1.331 | 14.66 | 19.86 | 6.63 | 37.18 | 1.106 | 6.878 |
| 75 | 1.302 | 22.07 | 27.37 | 10.37 | 54.72 | 1.223 | 10.379 |
| 100 | 1.269 | 26.65 | 32.03 | 12.63 | 65.72 | 1.374 | 12.834 |
| 125 | 1.234 | 29.54 | 34.97 | 14.06 | 72.72 | 1.548 | 14.652 |
| 150 | 1.200 | 31.45 | 36.91 | 15.03 | 77.39 | 1.736 | 16.085 |
| 200 | 1.139 | 33.68 | 39.20 | 16.27 | 83.02 | 2.138 | 18.271 |
| 250 | 1.091 | 34.84 | 40.45 | 17.05 | 86.17 | 2.562 | 19.897 |
| 300 | 1.055 | 35.50 | 41.21 | 17.58 | 88.12 | 2.998 | 21.146 |
| 350 | 1.028 | 35.90 | 41.71 | 17.96 | 89.40 | 3.442 | 22.119 |
| 400 | 1.008 | 36.15 | 42.05 | 18.24 | 90.29 | 3.891 | 22.890 |
| 450 | 0.992 | 36.33 | 42.30 | 18.45 | 90.93 | 4.345 | 23.512 |
| 500 | 0.981 | 36.45 | 42.48 | 18.62 | 91.41 | 4.801 | 24.022 |
| 600 | 0.964 | 36.60 | 42.72 | 18.84 | 92.05 | 5.718 | 24.818 |

Under 30 K the mesh is too coarse for the few modes that count. By 700 K the strain from warming has passed 1.7% in the mean or 3% in one direction, and a theory of first order gives no value.

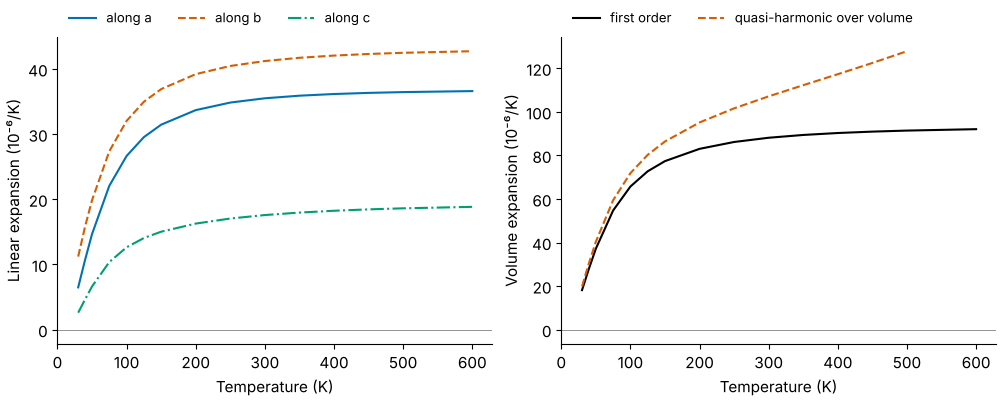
The coefficients of thermal expansion of S21, along the conventional cell's axes to first order (left) and of its volume (right). The first-order curves end before the strain from warming passes 1.7% in the mean or 3% in one direction. The quasi-harmonic curve ends where its least free energy leaves the volumes in the fit, or at 1,000 K.

#### The quasi-harmonic approximation over volume

At each of these volumes the cell's shape and the atoms were relaxed in the static potential, and the phonons were calculated again. Energies are in meV per atom, the static one being measured from the static minimum.

| Change (%) | Volume (Å³/atom) | Static energy | Static pressure (GPa) | Lowest mode (THz) | Mean (THz) | Phonons' free energy at 0 K | 300 K | 600 K | 900 K | In the fit |
| --- | --- | --- | --- | --- | --- | --- | --- | --- | --- | --- |
| −3.5 | 16.660 | 1.70 | 0.944 | 0.15 | 8.671 | 53.79 | 7.53 | −107.07 | −259.28 | yes |
| −2.0 | 16.919 | 0.53 | 0.509 | 0.15 | 8.601 | 53.36 | 6.30 | −109.40 | −262.74 | yes |
| −1.0 | 17.092 | 0.13 | 0.245 | 0.13 | 8.557 | 53.08 | 5.51 | −110.90 | −264.97 | yes |
| 0.0 | 17.264 | 0.00 | 0.000 | 0.13 | 8.515 | 52.82 | 4.77 | −112.33 | −267.09 | yes |
| 1.0 | 17.437 | 0.12 | −0.228 | 0.12 | 8.472 | 52.56 | 3.99 | −113.81 | −269.29 | yes |
| 2.0 | 17.610 | 0.49 | −0.443 | 0.11 | 8.432 | 52.31 | 3.26 | −115.21 | −271.37 | yes |
| 3.5 | 17.869 | 1.45 | −0.738 | 0.11 | 8.372 | 51.93 | 2.12 | −117.40 | −274.62 | yes |
| 5.0 | 18.128 | 2.86 | −1.010 | 0.08 | 8.311 | 51.56 | 0.95 | −119.64 | −277.95 | yes |
| 7.0 | 18.473 | 5.39 | −1.329 | 0.07 | 8.234 | 51.08 | −0.62 | −122.65 | −282.43 | yes |
| 9.5 | 18.904 | 9.45 | −1.682 | 0.01 | 8.142 | 50.51 | −2.59 | −126.45 | −288.08 | no |

Modes that are imaginary or under 0.1 THz are left out of the sums, and take their entropy with them. So the fit uses the longest run of volumes round the static one in which a real lowest mode keeps a third of its frequency, the share that is left out changes by under 0.05%, the cell relaxed, and the results lie on smooth curves.

The static energy is fitted by a third-order Birch–Murnaghan curve, which gives the calculated pressures within 0.01 GPa, and the phonons' free energy by a parabola, which misses it at 300 K by at most 0.038 meV per atom. Their sum F is least at the equilibrium volume. There B = V·∂²F/∂V², α = (∂s/∂V)/B with s the entropy, and Cp = Cv + T·V·B·α².

| T (K) | Volume (Å³/atom) | B (GPa) | α volume (10⁻⁶/K) | The same to first order | Cp (J/(K mol of atoms)) |
| --- | --- | --- | --- | --- | --- |
| 0 | 17.4472 | 22.8 | 0.0 | 0.0 | 0.000 |
| 50 | 17.4613 | 22.7 | 40.4 | 37.2 | 7.000 |
| 75 | 17.4835 | 22.5 | 59.4 | 54.7 | 10.512 |
| 100 | 17.5125 | 22.2 | 71.9 | 65.7 | 12.962 |
| 125 | 17.5456 | 22.0 | 80.3 | 72.7 | 14.775 |
| 150 | 17.5823 | 21.7 | 86.4 | 77.4 | 16.206 |
| 200 | 17.6625 | 21.1 | 95.1 | 83.0 | 18.398 |
| 250 | 17.7500 | 20.4 | 101.6 | 86.2 | 20.044 |
| 300 | 17.8429 | 19.8 | 107.1 | 88.1 | 21.326 |
| 350 | 17.9408 | 19.2 | 112.3 | 89.4 | 22.347 |
| 400 | 18.0441 | 18.5 | 117.3 | 90.3 | 23.181 |
| 450 | 18.1528 | 17.8 | 122.5 | 90.9 | 23.883 |
| 500 | 18.2666 | 17.2 | 127.9 | 91.4 | 24.494 |

By 600 K the least free energy has left the volumes in the fit, and no value is given.

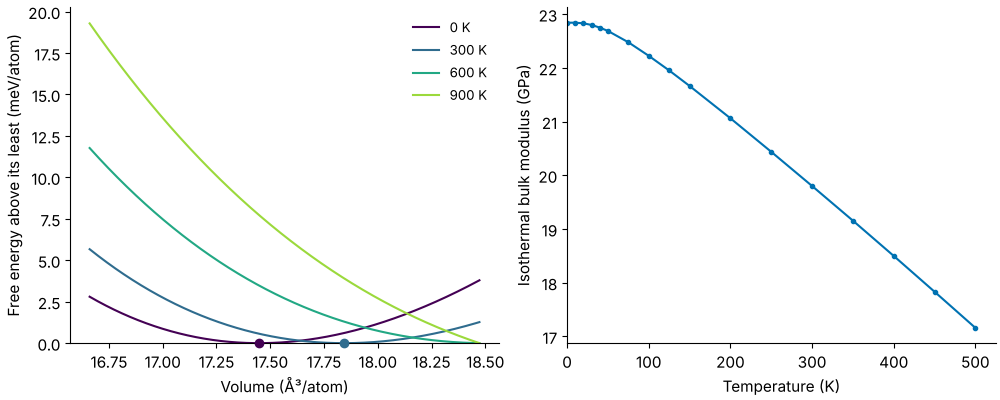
The fitted quasi-harmonic free energy of S21 against volume, each curve measured from its own lowest value, with a dot on each minimum that lies inside the range (left). The bulk modulus is the curvature at the minimum (right).

#### Error bars

The first-order calculation was repeated with a supercell of 144 atoms, a mesh of 10×6×4 and strains of ±1.0%. Its lowest mode is 0.28 THz. At 300 K the two runs give the following.

| Run | α along a (10⁻⁶/K) | along b | along c | α volume | γ = αBV/Cv | Static B (GPa) | Cp (J/(K mol of atoms)) | Entropy (J/(K mol of atoms)) |
| --- | --- | --- | --- | --- | --- | --- | --- | --- |
| Main | 35.50 | 41.21 | 17.58 | 88.12 | 1.05 | 23.63 | 21.15 | 29.26 |
| Repeated | 31.59 | 41.18 | 17.36 | 85.56 | 1.03 | 23.68 | 21.11 | 29.33 |

The fit over volume was repeated without an outer volume.

| Fit | B (GPa) | α volume (10⁻⁶/K) |
| --- | --- | --- |
| All volumes | 19.80 | 107.13 |
| Without the smallest | 19.40 | 109.47 |
| Without the largest | 20.12 | 103.63 |

| Value | Source | Arithmetic | Change |
| --- | --- | --- | --- |
| Volume expansion, first order (10⁻⁶/K) | supercell, mesh and strain | 85.56 − 88.12 | −2.56 |
| Volume expansion, first order (10⁻⁶/K) | the two theories | 107.13 − 88.12 | 19.01 |
| Volume expansion, quasi-harmonic over volume (10⁻⁶/K) | the two theories | 88.12 − 107.13 | −19.01 |
| Volume expansion, quasi-harmonic over volume (10⁻⁶/K) | the fit's range | 103.63 − 107.13 | −3.50 |
| Grüneisen parameter, αBV/Cv | supercell, mesh and strain | 1.03 − 1.05 | −0.02 |
| Grüneisen parameter, αBV/Cv | the two theories | 19.01 × 0.0120, which is BV/Cv in 10⁶ K | 0.23 |
| Cp (J/(K mol of atoms)) | supercell, mesh and strain | 21.11 − 21.15 | −0.04 |
| Cp (J/(K mol of atoms)) | the expansion's bar | 2 × 19.18/88.12 × 0.63, which is Cp − Cv | 0.27 |
| Vibrational entropy (J/(K mol of atoms)) | supercell, mesh and strain | 29.33 − 29.26 | 0.07 |
| Static bulk modulus (GPa) | supercell, mesh and strain | 23.68 − 23.63 | 0.05 |
| Bulk modulus, quasi-harmonic over volume (GPa) | the fit's range | 19.40 − 19.80 | −0.40 |

A value's bar is the root of the sum of the squares of its changes, and at least one in the last place that is printed.

### The polymorph's values

| At 300 K | Value | Error bar | The bar covers |
| --- | --- | --- | --- |
| Volume expansion, first order (10⁻⁶/K) | 88.1 | ±19.2 | supercell, mesh and strain; the two theories |
| Volume expansion, quasi-harmonic over volume (10⁻⁶/K) | 107.1 | ±19.3 | the two theories; the fit's range |
| Grüneisen parameter, αBV/Cv | 1.05 | ±0.23 | supercell, mesh and strain; the two theories |
| Cp (J/(K mol of atoms)) | 21.15 | ±0.27 | supercell, mesh and strain; the expansion's bar |
| Vibrational entropy (J/(K mol of atoms)) | 29.26 | ±0.07 | supercell, mesh and strain |
| Static bulk modulus (GPa) | 23.6 | ±0.1 | supercell, mesh and strain |
| Bulk modulus, quasi-harmonic over volume (GPa) | 19.8 | ±0.4 | the fit's range |
| Cp (J/(g K)) | 0.530 | ±0.007 | supercell, mesh and strain; the expansion's bar |
| Debye temperature of the hot limit, from the mean square frequency (K) | 699 | not calculated | nothing |

The linear expansion of S21 at 300 K, to first order and in 10⁻⁶/K, is:

| Run | Along a | Along b | Along c | Least principal value | Middle | Greatest |
| --- | --- | --- | --- | --- | --- | --- |
| Main | 35.5 | 41.2 | 17.6 | 11.3 | 35.6 | 41.2 |
| Repeated with other settings | 31.6 | 41.2 | 17.4 | 12.7 | 31.7 | 41.2 |

As a test, six supercells were drawn from the harmonic phonons' own distribution of displacements, with zero-point motion. This is the rms force that the harmonic constants miss in them, as a share of the whole, at the first of 100, 300 and 600 K where it passes 40%. A large share need not shift an element's mean frequency much.

| T (K) | All atoms of S21 | O | K | Se | Ag |
| --- | --- | --- | --- | --- | --- |
| 300 | 30% | 31% | 34% | 26% | 46% |
| 600 | 43% | 46% | 54% | 33% | 69% |

No bar covers anharmonicity beyond the quasi-harmonic level or the functional's error. In S21 43% of the rms force at 600 K isn't harmonic, so its values at that temperature and above are rough. For Ag in S21 46% of the rms force isn't harmonic at 300 K, so that element's motion is rough from there. No separate long-range electric term is added to the phonons, so the splitting of longitudinal from transverse optical modes is missing at Γ and rough near it. Values above room temperature assume that the phase survives.

## Thermal conductivity of the lattice of polymorph S21

The phonons here are calculated in the learned interatomic potential that was used for the structure search.

Phonons carry heat in two ways. Each mode travels as a particle until it is scattered, which gives κ = Σ c·v·v·τ/V from its heat capacity c, group velocity v and lifetime τ. Where branches lie closer together than their widths, heat also passes between them like a wave. That second part, the coherence, comes from the terms of the Green–Kubo formula that join two different branches at one wave vector, each weighted by a Lorentzian of their difference in frequency with the sum of their widths. It is negligible in simple crystals, but its share grows with temperature, and it can dominate in large or soft cells. Both need the modes' widths, and so the cubic part of the energy.

### Polymorph S21

The structure (24 atoms in the primitive cell) is at rest in the potential, and its harmonic constants come from a supercell of 336 atoms.

#### How anharmonic it is

Six supercells were drawn at each temperature from the harmonic phonons' own distribution of displacements, with zero-point motion and without modes under 0.3 THz. The measure is the rms of the force that the harmonic constants miss, over the rms of the whole force. Perturbation theory is taken here to be rough where that passes 0.4.

| T (K) | All atoms | O | K | Se | Ag |
| --- | --- | --- | --- | --- | --- |
| 100 | 0.194 | 0.198 | 0.237 | 0.185 | 0.313 |
| 300 | 0.295 | 0.314 | 0.340 | 0.257 | 0.458 |
| 600 | 0.434 | 0.459 | 0.538 | 0.333 | 0.689 |

#### Third-order force constants

Each atom of the primitive cell was moved by ±0.03 Å along each axis, together with each atom within 5.83 Å of it, in a supercell of 96 atoms. That took 40,896 supercells. From the force F on a third atom, Φ = −[F(+,+) − F(+,−) − F(−,+) + F(−,−)]/(4h²), where h is the step. The constants were kept for the 30,084 ordered sets of three atoms, the first in the primitive cell, that all lie within that range of one another. They should not depend on the order of the three, and averaging over the orders changed them by 0.33%. They should also sum to zero over any one atom, since moving the whole crystal costs nothing. The cut-off breaks that rule slightly, and restoring it changed them by 0.29%.

#### Widths

A mode decays into two others, or merges with one, at a rate given by the golden rule, and its width is that rate over 2π. The sum runs over a mesh of 240 wave vectors, of which 88 are distinct, with tetrahedra for the conservation of energy. Natural isotopes add a width that doesn't depend on temperature. Widths here are full widths in THz, and a lifetime is τ = 1/(2π × width). These are the optical modes at Γ. The rule fails for a mode that is wider than its frequency, and overstates the isotopes' width in a flat branch. No separate long-range electric term is added to the phonons, so the splitting of longitudinal from transverse optical modes is missing at Γ and rough near it.

| Mode | THz | Width at 100 K | 300 K | 600 K | From isotopes | Lifetime at 300 K (ps) |
| --- | --- | --- | --- | --- | --- | --- |
| 4 | 1.41 | 0.0130 | 0.0464 | 0.0944 | 0.0001 | 3.43 |
| 5 | 1.44 | 0.0274 | 0.0965 | 0.1963 | 0.0002 | 1.65 |
| 6 | 1.65 | 0.0187 | 0.0657 | 0.1337 | 0.0006 | 2.40 |
| 7 | 1.85 | 0.0241 | 0.0921 | 0.1894 | 0.0003 | 1.72 |
| 8 | 1.89 | 0.0245 | 0.0897 | 0.1835 | 0.0006 | 1.76 |
| 9 | 1.94 | 0.0179 | 0.0648 | 0.1323 | 0.0006 | 2.43 |
| 10 | 2.02 | 0.0288 | 0.1038 | 0.2121 | 0.0003 | 1.53 |
| 11 | 2.09 | 0.0272 | 0.0958 | 0.1950 | 0.0007 | 1.65 |
| 12 | 2.10 | 0.0252 | 0.0933 | 0.1910 | 0.0005 | 1.70 |
| 13 | 2.25 | 0.0359 | 0.1301 | 0.2656 | 0.0002 | 1.22 |
| 14 | 2.43 | 0.0245 | 0.0848 | 0.1721 | 0.0005 | 1.87 |
| 15 | 2.61 | 0.0495 | 0.1696 | 0.3445 | 0.0002 | 0.938 |
| 16 | 2.88 | 0.0406 | 0.1418 | 0.2882 | 0.0008 | 1.12 |
| 17 | 2.96 | 0.0377 | 0.1291 | 0.2619 | 0.0014 | 1.22 |
| 18 | 3.00 | 0.0533 | 0.1868 | 0.3800 | 0.0007 | 0.849 |
| 19 | 3.17 | 0.0421 | 0.1354 | 0.2729 | 0.0007 | 1.17 |
| 20 | 3.27 | 0.0410 | 0.1376 | 0.2788 | 0.0010 | 1.15 |
| 21 | 3.36 | 0.0460 | 0.1545 | 0.3130 | 0.0006 | 1.03 |
| 22 | 3.40 | 0.0850 | 0.2824 | 0.5714 | 0.0012 | 0.561 |
| 23 | 3.65 | 0.0567 | 0.1815 | 0.3657 | 0.0036 | 0.860 |
| 24 | 3.72 | 0.0746 | 0.2410 | 0.4864 | 0.0016 | 0.656 |
| 25 | 3.94 | 0.0641 | 0.1994 | 0.4009 | 0.0009 | 0.794 |
| 26 | 3.94 | 0.0916 | 0.2883 | 0.5801 | 0.0013 | 0.550 |
| 27 | 4.05 | 0.0712 | 0.2267 | 0.4570 | 0.0006 | 0.700 |
| 28 | 4.15 | 0.1071 | 0.3227 | 0.6465 | 0.0011 | 0.491 |
| 29 | 4.31 | 0.1199 | 0.3602 | 0.7219 | 0.0014 | 0.440 |
| 30 | 4.34 | 0.0596 | 0.1868 | 0.3764 | 0.0014 | 0.846 |
| 31 | 4.56 | 0.0558 | 0.1686 | 0.3387 | 0.0051 | 0.916 |
| 32 | 4.67 | 0.1029 | 0.3025 | 0.6046 | 0.0026 | 0.522 |
| 33 | 4.89 | 0.1227 | 0.3608 | 0.7213 | 0.0010 | 0.440 |
| 34 | 4.89 | 0.1365 | 0.4073 | 0.8179 | 0.0008 | 0.390 |
| 35 | 5.07 | 0.1177 | 0.3662 | 0.7397 | 0.0021 | 0.432 |
| 36 | 5.13 | 0.1469 | 0.4608 | 0.9329 | 0.0008 | 0.345 |
| 37 | 5.41 | 0.0898 | 0.2793 | 0.5637 | 0.0032 | 0.563 |
| 38 | 5.47 | 0.0915 | 0.2897 | 0.5870 | 0.0025 | 0.545 |
| 39 | 5.71 | 0.0606 | 0.1988 | 0.4057 | 0.0029 | 0.789 |
| 40 | 5.82 | 0.1096 | 0.3348 | 0.6762 | 0.0014 | 0.473 |
| 41 | 5.90 | 0.1270 | 0.3833 | 0.7734 | 0.0013 | 0.414 |
| 42 | 5.92 | 0.1013 | 0.3283 | 0.6697 | 0.0015 | 0.483 |
| 43 | 6.32 | 0.1400 | 0.4178 | 0.8417 | 0.0016 | 0.379 |
| 44 | 6.44 | 0.1279 | 0.3975 | 0.8081 | 0.0000 | 0.400 |
| 45 | 7.00 | 0.1710 | 0.4784 | 0.9559 | 0.0013 | 0.332 |
| 46 | 7.13 | 0.2451 | 0.6776 | 1.3507 | 0.0025 | 0.234 |
| 47 | 7.18 | 0.2379 | 0.6725 | 1.3455 | 0.0023 | 0.236 |
| 48 | 7.19 | 0.2083 | 0.5837 | 1.1659 | 0.0026 | 0.271 |
| 49 | 11.14 | 0.1053 | 0.2539 | 0.4987 | 0.0000 | 0.627 |
| 50 | 11.20 | 0.0860 | 0.2054 | 0.4027 | 0.0141 | 0.725 |
| 51 | 11.46 | 0.1831 | 0.3888 | 0.7464 | 0.0188 | 0.390 |
| 52 | 11.57 | 0.1021 | 0.2374 | 0.4633 | 0.0053 | 0.656 |
| 53 | 11.70 | 0.1376 | 0.3026 | 0.5845 | 0.0057 | 0.516 |
| 54 | 11.83 | 0.1648 | 0.3446 | 0.6596 | 0.0060 | 0.454 |
| 55 | 11.99 | 0.1340 | 0.3109 | 0.6140 | 0.0000 | 0.512 |
| 56 | 12.03 | 0.1346 | 0.2979 | 0.5821 | 0.0045 | 0.526 |
| 57 | 13.18 | 0.0906 | 0.1952 | 0.3734 | 0.0001 | 0.815 |
| 58 | 13.20 | 0.0884 | 0.1901 | 0.3635 | 0.0095 | 0.797 |
| 59 | 13.52 | 0.0680 | 0.1473 | 0.2817 | 0.0004 | 1.08 |
| 60 | 13.84 | 0.0638 | 0.1465 | 0.2822 | 0.0159 | 0.980 |
| 61 | 21.60 | 0.0160 | 0.0640 | 0.1349 | 0.0480 | 1.42 |
| 62 | 21.71 | 0.0133 | 0.0553 | 0.1174 | 0.0177 | 2.18 |
| 63 | 21.92 | 0.0129 | 0.0530 | 0.1122 | 0.0066 | 2.67 |
| 64 | 22.13 | 0.0146 | 0.0598 | 0.1266 | 0.0144 | 2.14 |
| 65 | 22.42 | 0.0773 | 0.1462 | 0.2728 | 0.0085 | 1.03 |
| 66 | 22.89 | 0.0324 | 0.0740 | 0.1428 | 0.0723 | 1.09 |
| 67 | 23.09 | 0.0178 | 0.0444 | 0.0871 | 0.0000 | 3.58 |
| 68 | 23.99 | 0.0302 | 0.0683 | 0.1294 | 0.0059 | 2.14 |
| 69 | 24.07 | 0.0679 | 0.1320 | 0.2429 | 0.0646 | 0.810 |
| 70 | 24.22 | 0.0733 | 0.1631 | 0.3080 | 0.0275 | 0.835 |
| 71 | 24.45 | 0.0146 | 0.0333 | 0.0631 | 0.0141 | 3.36 |
| 72 | 24.51 | 0.0245 | 0.0533 | 0.1001 | 0.0321 | 1.86 |

Over the whole mesh at 300 K, with the branches numbered by frequency and the means weighted by heat capacity:

| Branch | Mean THz | Heat capacity (kJ/(m³ K)) | Mean speed (km/s) | Mean width (THz) | Particle conductivity (mW/(m K)) |
| --- | --- | --- | --- | --- | --- |
| 1 | 0.97 | 33.1 | 1.055 | 0.0346 | 122.2 |
| 2 | 1.13 | 33.1 | 0.975 | 0.0445 | 105.2 |
| 3 | 1.36 | 33.0 | 0.914 | 0.0559 | 91.4 |
| 4 | 1.47 | 33.2 | 0.583 | 0.0670 | 15.4 |
| 5 | 1.61 | 33.1 | 0.550 | 0.0758 | 13.2 |
| 6 | 1.71 | 33.1 | 0.345 | 0.0873 | 3.6 |
| 7 | 1.82 | 33.1 | 0.312 | 0.0787 | 2.8 |
| 8 | 1.89 | 33.1 | 0.338 | 0.0771 | 3.5 |
| 9 | 2.01 | 33.0 | 0.422 | 0.0927 | 4.2 |
| 10 | 2.11 | 33.0 | 0.415 | 0.1092 | 3.5 |
| 11 | 2.26 | 33.0 | 0.602 | 0.1151 | 7.0 |
| 12 | 2.35 | 32.9 | 0.540 | 0.1172 | 6.3 |
| 13 | 2.49 | 32.9 | 0.570 | 0.1228 | 5.8 |
| 14 | 2.62 | 32.8 | 0.550 | 0.1255 | 5.5 |
| 15 | 2.78 | 32.8 | 0.410 | 0.1370 | 3.0 |
| 16 | 2.86 | 32.7 | 0.430 | 0.1496 | 2.9 |
| 17 | 2.96 | 32.7 | 0.455 | 0.1577 | 3.2 |
| 18 | 3.06 | 32.7 | 0.430 | 0.1675 | 2.5 |
| 19 | 3.17 | 32.6 | 0.470 | 0.1703 | 2.9 |
| 20 | 3.30 | 32.6 | 0.451 | 0.1803 | 2.5 |
| 21 | 3.45 | 32.5 | 0.336 | 0.2362 | 1.2 |
| 22 | 3.52 | 32.5 | 0.376 | 0.2345 | 1.3 |
| 23 | 3.65 | 32.4 | 0.341 | 0.2017 | 1.3 |
| 24 | 3.75 | 32.3 | 0.354 | 0.2205 | 1.3 |
| 25 | 3.88 | 32.3 | 0.335 | 0.2131 | 1.1 |
| 26 | 3.98 | 32.2 | 0.362 | 0.2095 | 1.4 |
| 27 | 4.09 | 32.2 | 0.345 | 0.2291 | 1.2 |
| 28 | 4.19 | 32.1 | 0.402 | 0.2452 | 1.4 |
| 29 | 4.32 | 32.0 | 0.457 | 0.2449 | 1.8 |
| 30 | 4.42 | 32.0 | 0.429 | 0.2516 | 1.6 |
| 31 | 4.56 | 31.9 | 0.299 | 0.2536 | 0.9 |
| 32 | 4.64 | 31.8 | 0.315 | 0.2746 | 0.8 |
| 33 | 4.76 | 31.8 | 0.318 | 0.2842 | 0.8 |
| 34 | 4.84 | 31.7 | 0.329 | 0.3035 | 0.8 |
| 35 | 5.05 | 31.6 | 0.311 | 0.3213 | 0.7 |
| 36 | 5.15 | 31.5 | 0.420 | 0.3173 | 1.2 |
| 37 | 5.36 | 31.4 | 0.441 | 0.3662 | 1.2 |
| 38 | 5.48 | 31.3 | 0.452 | 0.3748 | 1.2 |
| 39 | 5.64 | 31.1 | 0.472 | 0.3241 | 1.4 |
| 40 | 5.77 | 31.1 | 0.367 | 0.3046 | 0.9 |
| 41 | 5.92 | 30.9 | 0.479 | 0.3364 | 1.3 |
| 42 | 6.01 | 30.9 | 0.514 | 0.3634 | 1.4 |
| 43 | 6.19 | 30.7 | 0.424 | 0.3619 | 1.0 |
| 44 | 6.27 | 30.7 | 0.389 | 0.3877 | 0.8 |
| 45 | 6.93 | 30.1 | 0.343 | 0.5664 | 0.4 |
| 46 | 6.99 | 30.1 | 0.358 | 0.5932 | 0.4 |
| 47 | 7.15 | 29.9 | 0.319 | 0.4808 | 0.5 |
| 48 | 7.25 | 29.8 | 0.356 | 0.4992 | 0.5 |
| 49 | 11.17 | 25.7 | 0.134 | 0.2651 | 0.1 |
| 50 | 11.24 | 25.6 | 0.127 | 0.2426 | 0.1 |
| 51 | 11.50 | 25.3 | 0.185 | 0.3004 | 0.2 |
| 52 | 11.59 | 25.2 | 0.237 | 0.2690 | 0.4 |
| 53 | 11.76 | 25.0 | 0.233 | 0.3120 | 0.3 |
| 54 | 11.83 | 24.9 | 0.232 | 0.3243 | 0.3 |
| 55 | 12.13 | 24.6 | 0.252 | 0.2816 | 0.4 |
| 56 | 12.21 | 24.5 | 0.376 | 0.3094 | 0.7 |
| 57 | 13.24 | 23.2 | 0.228 | 0.2125 | 0.4 |
| 58 | 13.34 | 23.1 | 0.274 | 0.2254 | 0.6 |
| 59 | 13.76 | 22.6 | 0.503 | 0.1299 | 3.1 |
| 60 | 13.88 | 22.4 | 0.359 | 0.1502 | 1.3 |
| 61 | 21.63 | 13.4 | 0.375 | 0.1007 | 1.2 |
| 62 | 21.83 | 13.2 | 0.390 | 0.0738 | 1.9 |
| 63 | 22.06 | 12.9 | 0.500 | 0.0759 | 2.8 |
| 64 | 22.27 | 12.7 | 0.515 | 0.1161 | 1.9 |
| 65 | 22.70 | 12.3 | 0.689 | 0.1035 | 4.5 |
| 66 | 22.88 | 12.1 | 0.300 | 0.1213 | 0.7 |
| 67 | 23.37 | 11.6 | 0.829 | 0.0861 | 6.3 |
| 68 | 23.77 | 11.2 | 0.664 | 0.0872 | 3.7 |
| 69 | 24.09 | 10.9 | 0.209 | 0.2251 | 0.1 |
| 70 | 24.16 | 10.9 | 0.234 | 0.2116 | 0.2 |
| 71 | 24.70 | 10.4 | 0.539 | 0.0757 | 2.9 |
| 72 | 24.77 | 10.3 | 0.588 | 0.0798 | 3.2 |

The heat capacity comes to 1.97 MJ/(m³ K), and the last column to 0.474 W/(m K). The mean mode moves at 0.42 km/s and has a width of 0.22 THz, against a mean spacing between branches of 25.06/72 = 0.35 THz. Weighted by the particle conductivity, the median speed is 1.61 km/s, the median lifetime 4.9 ps and the median mean free path 9.2 nm.

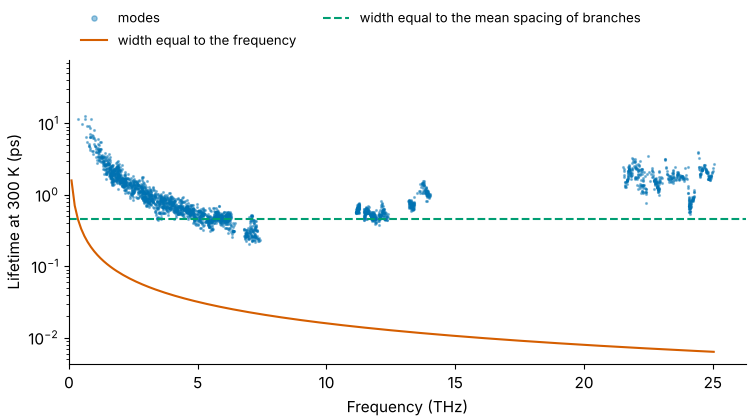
The lifetimes at 300 K of 2,500 modes of S21, picked at random from the mesh's distinct wave vectors. Modes below the dashed line overlap their neighbours, as do some above it where branches crowd. Below the solid line a mode would hardly oscillate, and none of those drawn lies there.

#### The conductivity

Conductivities are in W/(m K). x, y and z are the Cartesian axes in which the conventional cell's unit vectors are a = (−1.000, 0.000, 0.000), b = (0.000, 1.000, 0.000), c = (0.443, 0.000, −0.897).

| T (K) | xx | yy | zz | yz | xz | xy | Mean as particles | Mean between branches | Mean in total | Width ÷ frequency, capped at 100%, mean by heat capacity |
| --- | --- | --- | --- | --- | --- | --- | --- | --- | --- | --- |
| 50 | 5.456 | 2.440 | 4.631 | 0.000 | 0.061 | 0.000 | 4.128 | 0.047 | 4.175 | 0.6% |
| 100 | 2.111 | 0.982 | 1.802 | 0.000 | 0.040 | 0.000 | 1.487 | 0.145 | 1.632 | 1.6% |
| 150 | 1.429 | 0.717 | 1.245 | 0.000 | 0.043 | 0.000 | 0.927 | 0.204 | 1.130 | 2.5% |
| 200 | 1.150 | 0.614 | 1.026 | 0.000 | 0.047 | 0.000 | 0.689 | 0.241 | 0.930 | 3.3% |
| 300 | 0.910 | 0.529 | 0.846 | 0.000 | 0.054 | 0.000 | 0.474 | 0.288 | 0.762 | 4.6% |
| 400 | 0.801 | 0.490 | 0.765 | 0.000 | 0.056 | 0.000 | 0.369 | 0.317 | 0.685 | 6.0% |
| 500 | 0.736 | 0.466 | 0.716 | 0.000 | 0.056 | 0.000 | 0.304 | 0.336 | 0.640 | 7.3% |
| 600 | 0.692 | 0.451 | 0.683 | 0.000 | 0.055 | 0.000 | 0.258 | 0.350 | 0.608 | 8.6% |
| 750 | 0.647 | 0.435 | 0.649 | 0.000 | 0.052 | 0.000 | 0.211 | 0.366 | 0.577 | 10.6% |
| 900 | 0.617 | 0.424 | 0.626 | 0.000 | 0.049 | 0.000 | 0.178 | 0.378 | 0.556 | 12.7% |

At 300 K the principal values are 0.529, 0.816 and 0.941, and the terms between branches give 38% of the mean. From 300 to 600 K the mean goes as T to the power −0.32, where particles with a classical heat capacity would give −1. The value at 50 K hangs on few modes, and is the least sure.

With the heat capacity C, the mean conductivity gives the diffusivity κ/C, which sets how fast a change of temperature spreads, and the effusivity √(κC), which sets how much heat a surface takes up.

| T (K) | κ (W/(m K)) | C (MJ/(m³ K)) | Diffusivity (mm²/s) | Effusivity (W √s/(m² K)) |
| --- | --- | --- | --- | --- |
| 100 | 1.63 | 1.22 | 1.33 | 1410 |
| 300 | 0.762 | 1.97 | 0.386 | 1230 |
| 600 | 0.608 | 2.26 | 0.270 | 1170 |

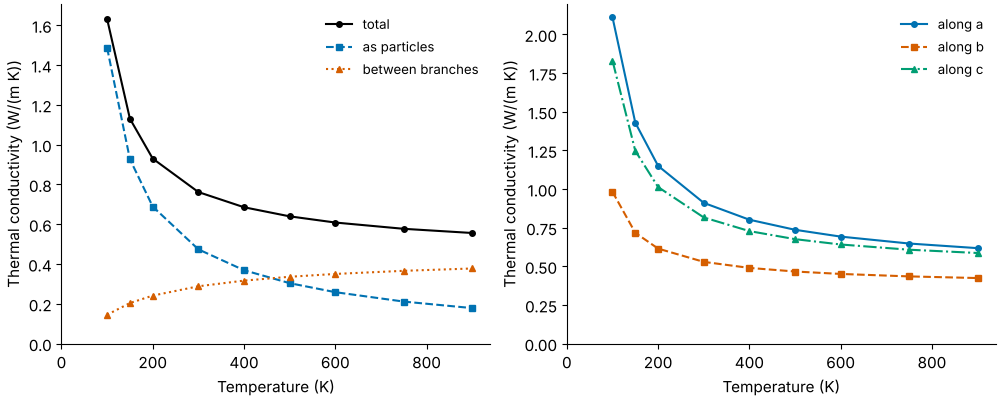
The lattice's thermal conductivity of S21, from the first run (on a mesh, with Lorentzian lines), as the mean over directions with its two parts (left), and in total along the conventional cell's axes (right).

#### Which phonons carry it

| Frequency (THz) | Particle conductivity at 300 K (mW/(m K)) |
| --- | --- |
| 0.00 to 1.25 | 309.0 |
| 1.25 to 2.51 | 74.1 |
| 2.51 to 3.76 | 28.1 |
| 3.76 to 5.01 | 12.6 |
| 5.01 to 6.26 | 10.2 |
| 6.26 to 7.52 | 2.3 |
| 7.52 to 8.77 | 0.0 |
| 8.77 to 10.02 | 0.0 |
| 10.02 to 11.28 | 0.2 |
| 11.28 to 12.53 | 2.2 |
| 12.53 to 13.78 | 3.2 |
| 13.78 to 15.03 | 2.2 |
| 15.03 to 16.29 | 0.0 |
| 16.29 to 17.54 | 0.0 |
| 17.54 to 18.79 | 0.0 |
| 18.79 to 20.05 | 0.0 |
| 20.05 to 21.30 | 0.0 |
| 21.30 to 22.55 | 8.9 |
| 22.55 to 23.80 | 12.7 |
| 23.80 to 25.06 | 7.9 |

| Mean free path up to (nm) | Share of the particle conductivity |
| --- | --- |
| 0.12 | 0.4% |
| 0.24 | 2.4% |
| 0.48 | 7.8% |
| 0.96 | 15.5% |
| 1.9 | 26.6% |
| 3.9 | 36.0% |
| 7.7 | 46.9% |
| 15 | 64.8% |
| 31 | 81.0% |

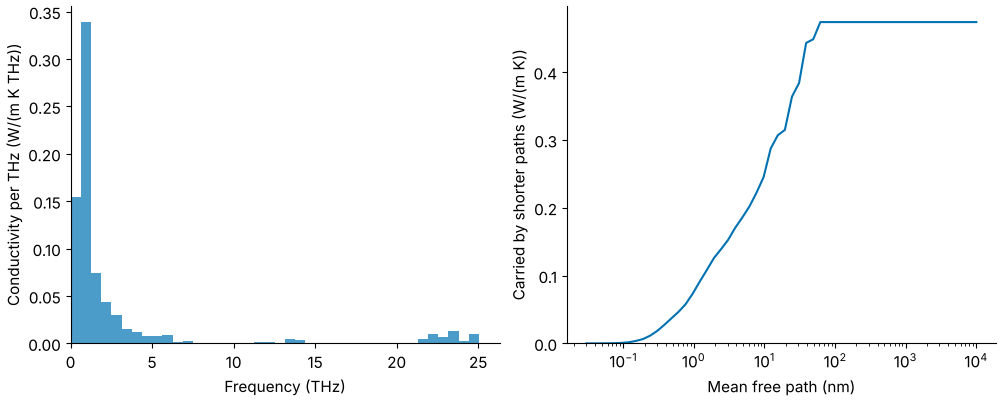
Which phonons of S21 carry the particle part of the conductivity at 300 K, by frequency (left) and accumulated over mean free path (right). Half of it comes from under 1.0 THz, and half from paths shorter than 9.2 nm.

Walls a distance L apart add a rate of about v/L to each mode. This is the mean conductivity with them, taking the terms between branches as unchanged, beside that of an isotopically pure crystal.

| T (K) | Large crystal | L = 10 nm | L = 30 nm | L = 100 nm | L = 1,000 nm | No isotopes |
| --- | --- | --- | --- | --- | --- | --- |
| 100 | 1.63 | 0.600 | 0.865 | 1.19 | 1.55 | 1.64 |
| 300 | 0.762 | 0.555 | 0.640 | 0.709 | 0.755 | 0.776 |
| 600 | 0.608 | 0.532 | 0.570 | 0.594 | 0.607 | 0.618 |

#### Convergence

At 300 K, as means over directions in W/(m K):

| Run | Wave vectors | Range of the constants (Å) | As particles | Between branches | Total |
| --- | --- | --- | --- | --- | --- |
| Main | 240 | 5.83 | 0.474 | 0.288 | 0.762 |
| Coarser mesh | 105 | 5.83 | 0.438 | 0.283 | 0.721 |
| Coarser mesh and shorter range | 105 | 4.79 | 0.439 | 0.283 | 0.722 |

The runs' differences give an error bar on the mean at 300 K. Where the finer mesh gives more, what a mesh misses is taken to go as its spacing.

| Source | Arithmetic | Change (W/(m K)) |
| --- | --- | --- |
| Mesh, carried on to an endless one | (0.762 − 0.721)/(∛(240/105) − 1) | 0.129 |
| Range of the constants | 0.722 − 0.721 | 0.001 |

The root of the sum of their squares is 0.129 W/(m K).

A finite mesh misses the longest sound waves, and relaxation times treat collisions that keep the crystal momentum as if they resisted the flow. Both tend to make the value too low, and leaving out four-phonon scattering and defects makes it too high.

### The polymorph's values

At 300 K the mean is 0.76 ± 0.13 W/(m K). That bar is the mean's alone, and covers the mesh and the range of the third-order constants, but those constants weren't tested against DFT for S21. It doesn't cover the harmonic supercell's size, four-phonon scattering, the shift of frequencies with temperature or defects, which may matter more.

At 300 K S21 conducts 0.910, 0.529 and 0.816 W/(m K) along its conventional axes a, b and c. Half of its particle part comes from mean free paths under 9.2 nm, and grains of 30 nm would bring the mean down to 0.640 W/(m K).

A screw axis or glide plane pairs bands on the zone's faces. Where the mesh has points there, their heat can be counted as coherence, so that share may be too high and the particle part too low. The total is hardly affected, but the figures for grains and free paths rest on the particle part. In S21 43% of the rms force at 600 K isn't harmonic, so its values at that temperature and above are rough. For Ag in S21 46% of the rms force isn't harmonic at 300 K, so that element's motion is rough from there. No separate long-range electric term is added to the phonons, so the splitting of longitudinal from transverse optical modes is missing at Γ and rough near it. The values are for a perfect crystal, and assume that the phase survives at each temperature.

The mesh misses the longest sound waves, which its part of the bar doesn't cover. In other structures that left the conductivity too low as a rule, most of all when cold. The Lorentzian lines also overstate the terms between branches, by up to 2% of the mean at 300 K in a rough test with damped oscillators, and by more when hot.

## Inelastic neutron scattering of polymorph S21

The phonons here are calculated in the learned interatomic potential that was used for the structure search.

A neutron that creates a phonon loses that phonon's energy, so the scattering at each momentum transfer Q maps the spectrum. For one mode of angular frequency ω and eigenvector e, the strength is |Σ b·exp(−Q·U·Q/2)·(Q·e)/√m|²·(n + 1)·ħ/(2ω). Σ runs over the primitive cell's N atoms, b is the natural element's coherent scattering length in pymatgen's table, U the atom's mean square displacement, m its mass and n the mode's occupation. The dynamical matrix is taken at Q with the atoms' positions in its phases, so e already holds the phase factor through which the atoms interfere. S(Q, E) is the sum of the strengths in an energy bin, averaged over the directions of Q, and divided by N and by the bin's width. Modes under 0.1 THz are left out.

### Polymorph S21

The phonons are the learned potential's, from a supercell of 336 atoms. In each of 40 shells of Q, 0.25 1/Å thick, 100 vectors were drawn at random. The table gives S(Q, E) in thousandths of fm² per meV and atom, averaged over ranges of Q in 1/Å. Empty rows are skipped. Below the optical modes the scattering comes from few of the vectors, and is the least sure. Warming fills the low modes, but its thermal factor also weakens every one-phonon line, so the warm spectrum can lie under the cold one at high energies.

| Energy (meV) | 20 K, Q 0 to 2 | 20 K, Q 2 to 4 | 20 K, Q 4 to 6 | 20 K, Q 6 to 8 | 20 K, Q 8 to 10 | 300 K, Q 2 to 10 |
| --- | --- | --- | --- | --- | --- | --- |
| 0.0 to 2.6 | 1.0 | 10.4 | 46.2 | 58.9 | 87.4 | 251.3 |
| 2.6 to 5.3 | 3.2 | 33.9 | 87.9 | 155.6 | 241.1 | 351.2 |
| 5.3 to 7.9 | 5.9 | 57.5 | 156.2 | 264.0 | 386.5 | 405.1 |
| 7.9 to 10.5 | 5.3 | 43.9 | 132.3 | 220.4 | 332.9 | 278.4 |
| 10.5 to 13.1 | 5.2 | 41.4 | 115.8 | 183.4 | 283.7 | 196.6 |
| 13.1 to 15.8 | 3.9 | 28.1 | 82.8 | 126.1 | 196.1 | 116.3 |
| 15.8 to 18.4 | 4.1 | 28.0 | 77.7 | 127.0 | 187.1 | 97.8 |
| 18.4 to 21.0 | 3.9 | 27.1 | 70.3 | 114.8 | 165.7 | 79.4 |
| 21.0 to 23.7 | 3.0 | 22.0 | 58.5 | 94.0 | 138.8 | 60.5 |
| 23.7 to 26.3 | 3.5 | 21.6 | 58.8 | 95.3 | 141.7 | 57.6 |
| 26.3 to 28.9 | 1.1 | 7.9 | 20.5 | 34.5 | 46.6 | 19.3 |
| 28.9 to 31.5 | 2.3 | 14.1 | 37.2 | 66.1 | 88.6 | 35.3 |
| 44.7 to 47.3 | 1.4 | 8.4 | 20.0 | 36.6 | 49.3 | 15.6 |
| 47.3 to 49.9 | 2.9 | 17.1 | 42.2 | 77.0 | 104.4 | 32.4 |
| 49.9 to 52.6 | 1.0 | 6.2 | 15.0 | 27.4 | 41.2 | 12.3 |
| 52.6 to 55.2 | 0.7 | 5.1 | 11.3 | 22.0 | 28.5 | 9.1 |
| 55.2 to 57.8 | 1.3 | 7.2 | 20.0 | 34.2 | 51.4 | 14.8 |
| 57.8 to 60.5 | 0.0 | 0.3 | 0.7 | 1.0 | 1.6 | 0.5 |
| 86.7 to 89.4 | 0.1 | 0.9 | 1.9 | 3.8 | 5.1 | 1.4 |
| 89.4 to 92.0 | 0.8 | 7.0 | 14.8 | 29.0 | 37.5 | 10.9 |
| 92.0 to 94.6 | 0.5 | 4.7 | 9.8 | 18.2 | 25.0 | 7.4 |
| 94.6 to 97.3 | 0.4 | 3.0 | 7.2 | 13.1 | 18.7 | 5.3 |
| 97.3 to 99.9 | 1.0 | 5.3 | 11.5 | 22.7 | 31.8 | 9.2 |
| 99.9 to 102.5 | 0.7 | 3.0 | 6.6 | 14.1 | 20.3 | 5.5 |
| 102.5 to 105.1 | 0.4 | 2.0 | 4.4 | 7.7 | 10.9 | 3.1 |

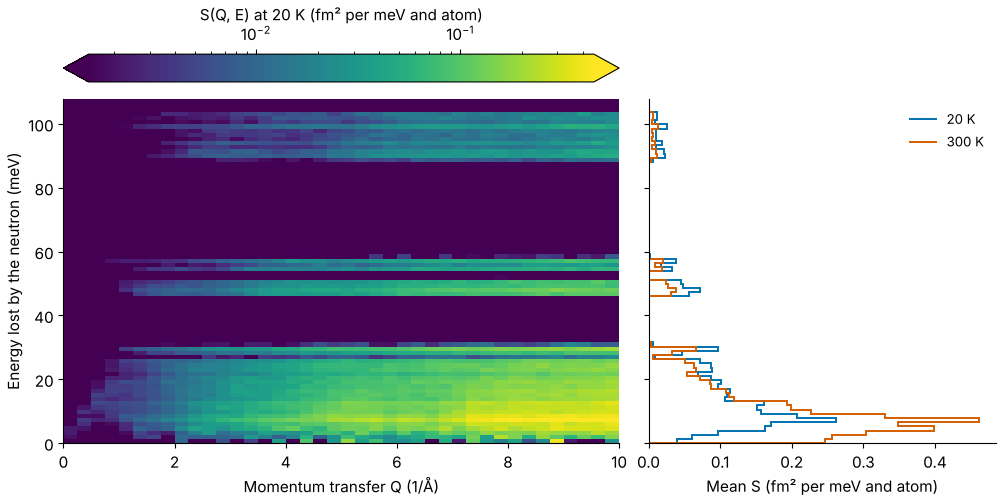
The coherent one-phonon scattering by a powder of S21 at 20 K (left, on a logarithmic scale), and its mean over Q from 2 to 10 1/Å at two temperatures (right). The speckle comes from sampling 100 vectors in each shell of Q.

These are the peaks of the mean spectrum at 20 K. A peak is a bin, 1.31 meV wide, that stands over three combined standard errors above the dip between it and any higher one. The search starts after the first bin that lies wholly above 0.1 THz, and at most the ten highest are listed.

| Energy (meV) | THz | S (fm² per meV and atom) | Standard error of S over ten batches of directions |
| --- | --- | --- | --- |
| 7.2 | 1.75 | 0.2611 | ±0.0025 |
| 23.0 | 5.56 | 0.0880 | ±0.0012 |
| 29.6 | 7.15 | 0.0973 | ±0.0014 |
| 48.0 | 11.60 | 0.0723 | ±0.0010 |
| 54.5 | 13.19 | 0.0335 | ±0.0007 |
| 57.2 | 13.82 | 0.0384 | ±0.0004 |
| 90.0 | 21.77 | 0.0230 | ±0.0004 |
| 94.0 | 22.72 | 0.0183 | ±0.0005 |
| 99.2 | 23.99 | 0.0254 | ±0.0006 |
| 103.2 | 24.95 | 0.0125 | ±0.0004 |

### Limits

As a test, six supercells were drawn from the harmonic phonons' own distribution of displacements, with zero-point motion. This is the rms force that the harmonic constants miss in them, as a share of the whole, at the first of 100, 300 and 600 K where it passes 40%. A large share need not shift an element's mean frequency much.

| T (K) | All atoms of S21 | O | K | Se | Ag |
| --- | --- | --- | --- | --- | --- |
| 300 | 30% | 31% | 34% | 26% | 46% |
| 600 | 43% | 46% | 54% | 33% | 69% |

The bars cover the sampling alone. Incoherent scattering, absorption, scattering by several phonons and the modes' widths are left out, as is which Q and E an instrument can reach. In S21 43% of the rms force at 600 K isn't harmonic, so its values at that temperature and above are rough. For Ag in S21 46% of the rms force isn't harmonic at 300 K, so that element's motion is rough from there. No separate long-range electric term is added to the phonons, so the splitting of longitudinal from transverse optical modes is missing at Γ and rough near it.

## Powder patterns and thermal motion of polymorph S21

DFT here is VASP in r²SCAN+rVV10.

The phonons here are calculated in the learned interatomic potential that was used for the structure search.

A powder pattern is how a laboratory would recognise the phase. The lines' places follow from the cell by Bragg's law, λ = 2d sin θ, and their strengths from the structure factor F = Σ f·exp(−2π² g·U·g)·exp(2πi g·r), summed over the atoms. Here g is the reciprocal vector of length 1/d, r an atom's place, U its tensor of mean square displacements, and f its scattering strength. For X-rays f starts at the atomic number and falls with sin θ/λ, and for neutrons it's a fixed length, which doesn't grow with the atomic number. Both come from standard tables for neutral, natural atoms. The wavelength is set to λ = 1.5406 Å (copper Kα₁) throughout.

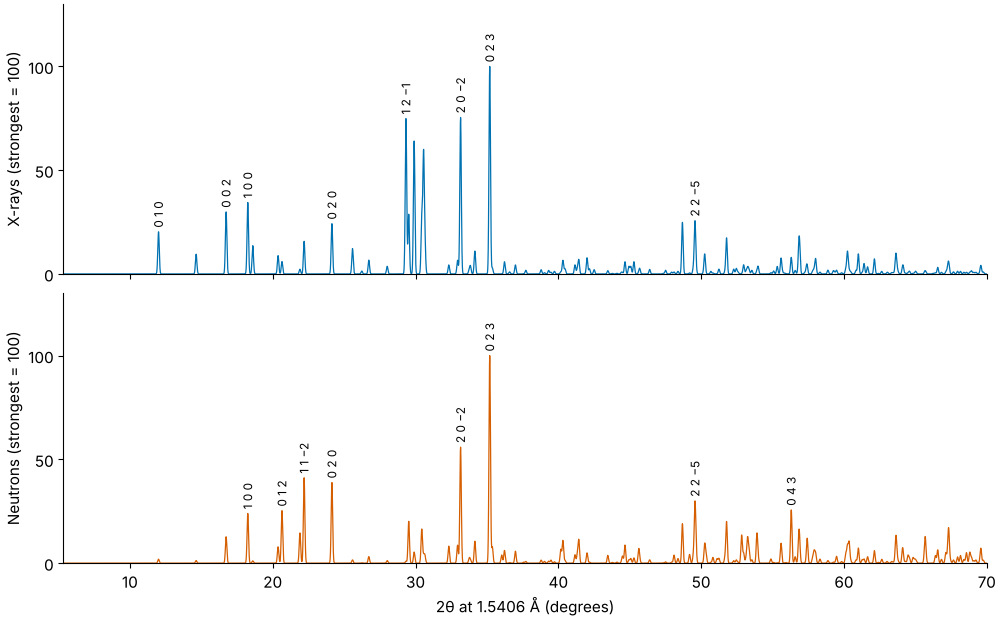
The calculated powder pattern of S21, for X-rays (top) and neutrons (bottom). Lines are given a full width of 0.12°, and some strong peaks are labelled, in the conventional cell of S21, by the reflection that adds the most at their top.

### Polymorph S21

DFT's static cell, in Pc, has a = 5.340, b = 7.267 and c = 11.698 Å, with α = 90.0°, β = 115.8° and γ = 90.0°. The thermal strain comes from the learned potential's phonons in twelve strained cells. To first order it is the elastic compliance times Σ E·γ/V, where E is a mode's energy with its zero-point part, γ its Grüneisen tensor and V the volume. At 300 K that gives 1.15%, 1.37% and 0.65% along a, b and c. The cell then has a = 5.401, b = 7.366 and c = 11.774 Å, with α = 90.0°, β = 116.0° and γ = 90.0°, which is 3.0% larger in volume. The fractional coordinates are left as DFT's.

#### Thermal motion

An atom of mass m has U = Σ E·e·e*/(m·ω²), averaged over the mesh's wave vectors and summed over the branches, where E is a mode's energy with its zero-point part and e the atom's part of its eigenvector. These come from the learned potential's harmonic phonons, on a mesh of 12×8×6. A finite mesh misses a little of the longest waves' motion. At 300 K the distinct sites have the following, in Å², with B = 8π²U for the mean.

| Element and Wyckoff letter | x | y | z | Least U | Middle | Greatest | Mean U | B |
| --- | --- | --- | --- | --- | --- | --- | --- | --- |
| O a | 0.3326 | 0.4355 | 0.0487 | 0.0108 | 0.0221 | 0.0261 | 0.0196 | 1.55 |
| O a | 0.6977 | 0.9447 | 0.4394 | 0.0108 | 0.0197 | 0.0293 | 0.0199 | 1.57 |
| O a | 0.1843 | 0.9191 | 0.1065 | 0.0118 | 0.0214 | 0.0257 | 0.0196 | 1.55 |
| O a | 0.8312 | 0.4226 | 0.4258 | 0.0137 | 0.0177 | 0.0228 | 0.0181 | 1.43 |
| O a | 0.0891 | 0.4393 | 0.7947 | 0.0122 | 0.0203 | 0.0348 | 0.0224 | 1.77 |
| O a | 0.8767 | 0.8847 | 0.6868 | 0.0144 | 0.0230 | 0.0313 | 0.0229 | 1.81 |
| K a | 0.4592 | 0.2054 | 0.2488 | 0.0138 | 0.0183 | 0.0230 | 0.0184 | 1.45 |
| K a | 0.5337 | 0.6766 | 0.2513 | 0.0138 | 0.0194 | 0.0246 | 0.0192 | 1.52 |
| K a | 0.1724 | 0.9004 | 0.4080 | 0.0165 | 0.0188 | 0.0263 | 0.0205 | 1.62 |
| Se a | 0.1485 | 0.5765 | 0.9231 | 0.0109 | 0.0140 | 0.0173 | 0.0141 | 1.11 |
| Se a | 0.8491 | 0.0576 | 0.5809 | 0.0120 | 0.0147 | 0.0185 | 0.0151 | 1.19 |
| Ag a | 0.8259 | 0.4013 | 0.0864 | 0.0171 | 0.0229 | 0.0314 | 0.0238 | 1.88 |

| T (K) | Mean U of O | Mean U of K | Mean U of Se | Mean U of Ag |
| --- | --- | --- | --- | --- |
| 0 | 0.0047 | 0.0037 | 0.0020 | 0.0027 |
| 100 | 0.0084 | 0.0073 | 0.0052 | 0.0082 |
| 200 | 0.0142 | 0.0132 | 0.0098 | 0.0159 |
| 300 | 0.0204 | 0.0194 | 0.0146 | 0.0238 |
| 400 | 0.0268 | 0.0257 | 0.0193 | 0.0316 |
| 600 | 0.0397 | 0.0383 | 0.0289 | 0.0473 |
| 900 | 0.0592 | 0.0573 | 0.0433 | 0.0710 |

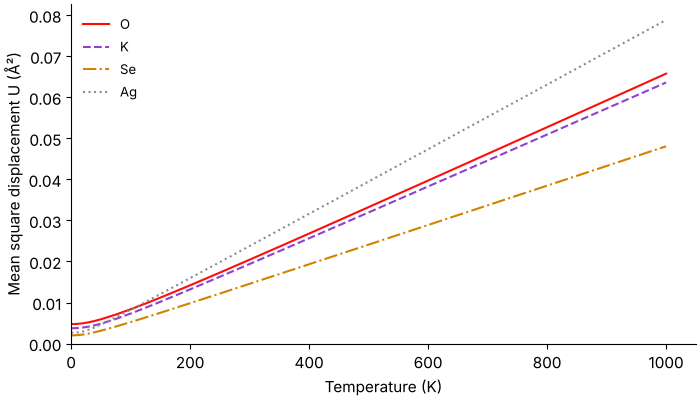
The harmonic mean square displacement along one direction in S21, averaged over directions and over each element's atoms. What remains at 0 K is zero-point motion.

#### The strongest X-ray line, worked through

For 0 2 3, d = 2.5479 Å, so 2θ = 35.20° and sin θ/λ = 0.1962 per Å. Each element's sum is over its atoms in the calculated cell of 24, and holds their phases and thermal factors.

| Element | f (electrons) | Sum, real part | Imaginary part |
| --- | --- | --- | --- |
| O | 5.69 | 6.712 | −0.146 |
| K | 13.84 | 4.270 | −0.272 |
| Se | 27.11 | 2.826 | 0.130 |
| Ag | 38.38 | 1.755 | 0.090 |

Adding f times each sum gives |F| = 241.3 electrons. The line's strength is |F|² times the number of equivalent reflections, 4, times the Lorentz and polarisation factor (1 + cos²2θ)/(sin²θ·cos θ) = 19.1. Neutrons have the same form without the factor 1 + cos²2θ.

#### Lines

From 2θ = 3.1° to 70°, 143 distinct reflections reach 1% of the strongest for X-rays or for neutrons. Reflections that overlap are listed apart.

| h k l | d (Å) | 2θ (°) | Equivalents | X-ray F (electrons) | X-ray strength (strongest = 100) | Neutron F (fm) | Neutron strength (strongest = 100) |
| --- | --- | --- | --- | --- | --- | --- | --- |
| 0 1 0 | 7.3661 | 12.01 | 2 | 50.2 | 20.3 | 6.0 | 1.9 |
| 0 1 1 | 6.0462 | 14.64 | 4 | 29.7 | 9.5 | 4.2 | 1.2 |
| 0 0 2 | 5.2926 | 16.74 | 2 | 85.4 | 29.9 | 21.7 | 12.7 |
| 1 0 0 | 4.8560 | 18.25 | 2 | 100.1 | 34.4 | 32.4 | 24.0 |
| 1 0 −2 | 4.7656 | 18.60 | 2 | 64.2 | 13.6 | 7.0 | 1.1 |
| 1 1 −1 | 4.3550 | 20.38 | 4 | 40.2 | 8.9 | 14.6 | 7.9 |
| 0 1 2 | 4.2982 | 20.65 | 4 | 33.5 | 6.0 | 26.5 | 25.3 |
| 1 1 0 | 4.0543 | 21.91 | 4 | 22.0 | 2.3 | 21.3 | 14.6 |
| 1 1 −2 | 4.0012 | 22.20 | 4 | 58.6 | 15.7 | 36.3 | 41.1 |
| 0 2 0 | 3.6831 | 24.14 | 2 | 112.2 | 24.2 | 54.1 | 38.8 |
| 0 2 1 | 3.4785 | 25.59 | 4 | 59.9 | 12.2 | 8.1 | 1.6 |
| 1 1 1 | 3.3942 | 26.23 | 4 | 20.9 | 1.4 | 2.6 | 0.1 |
| 1 1 −3 | 3.3324 | 26.73 | 4 | 46.4 | 6.7 | 12.0 | 3.2 |
| 0 1 3 | 3.1822 | 28.02 | 4 | 36.2 | 3.7 | 7.9 | 1.2 |
| 1 2 −1 | 3.0427 | 29.33 | 4 | 171.4 | 74.8 | 7.1 | 0.9 |
| 0 2 2 | 3.0231 | 29.52 | 4 | 107.0 | 28.7 | 33.4 | 20.2 |
| 1 0 2 | 2.9857 | 29.90 | 2 | 229.0 | 64.1 | 24.6 | 5.4 |
| 1 2 0 | 2.9345 | 30.44 | 4 | 106.4 | 26.6 | 30.9 | 16.3 |
| 1 0 −4 | 2.9228 | 30.56 | 2 | 218.8 | 55.8 | 19.5 | 3.2 |
| 1 2 −2 | 2.9142 | 30.65 | 4 | 80.5 | 15.0 | 14.7 | 3.6 |
| 1 1 2 | 2.7670 | 32.33 | 4 | 45.8 | 4.3 | 23.2 | 8.2 |
| 1 1 −4 | 2.7168 | 32.94 | 4 | 57.6 | 6.6 | 24.2 | 8.7 |
| 2 0 −2 | 2.7000 | 33.15 | 2 | 277.7 | 75.4 | 87.6 | 55.9 |
| 1 2 1 | 2.6529 | 33.76 | 4 | 33.5 | 2.1 | 13.0 | 2.4 |
| 0 0 4 | 2.6463 | 33.85 | 2 | 60.9 | 3.5 | 13.9 | 1.4 |
| 1 2 −3 | 2.6231 | 34.15 | 4 | 77.5 | 11.0 | 27.7 | 10.6 |
| 0 2 3 | 2.5479 | 35.20 | 4 | 241.3 | 100.0 | 87.5 | 100.0 |
| 2 1 −2 | 2.5350 | 35.38 | 4 | 40.9 | 2.8 | 24.4 | 7.7 |
| 0 1 4 | 2.4905 | 36.03 | 4 | 3.4 | 0.0 | 17.7 | 3.9 |
| 2 1 −1 | 2.4776 | 36.23 | 4 | 60.4 | 5.9 | 22.3 | 6.2 |
| 2 0 0 | 2.4280 | 36.99 | 2 | 75.1 | 4.3 | 31.1 | 5.8 |
| 2 0 −4 | 2.3828 | 37.72 | 2 | 49.0 | 1.8 | 11.9 | 0.8 |
| 1 2 2 | 2.3193 | 38.80 | 4 | 38.2 | 2.0 | 11.6 | 1.5 |
| 1 2 −4 | 2.2895 | 39.32 | 4 | 35.8 | 1.7 | 9.5 | 1.0 |
| 1 1 3 | 2.2806 | 39.48 | 4 | 25.0 | 0.8 | 11.7 | 1.5 |
| 2 1 −4 | 2.2671 | 39.73 | 4 | 31.0 | 1.3 | 7.9 | 0.6 |
| 1 1 −5 | 2.2430 | 40.17 | 4 | 27.9 | 1.0 | 25.3 | 6.6 |
| 1 3 −1 | 2.2351 | 40.32 | 4 | 71.7 | 6.6 | 32.7 | 10.9 |
| 0 3 2 | 2.2273 | 40.47 | 4 | 44.2 | 2.5 | 11.1 | 1.3 |
| 1 3 0 | 2.1912 | 41.16 | 4 | 60.0 | 4.4 | 20.3 | 4.0 |
| 1 3 −2 | 2.1827 | 41.33 | 4 | 45.9 | 2.5 | 20.5 | 4.1 |
| 2 2 −2 | 2.1775 | 41.43 | 4 | 74.7 | 6.7 | 33.6 | 10.9 |
| 0 2 4 | 2.1491 | 42.01 | 4 | 81.9 | 7.8 | 22.9 | 5.0 |
| 2 2 −1 | 2.1408 | 42.18 | 4 | 46.6 | 2.5 | 7.0 | 0.5 |
| 2 2 −3 | 2.1250 | 42.51 | 4 | 42.7 | 2.1 | 2.3 | 0.1 |
| 2 1 1 | 2.0804 | 43.46 | 4 | 38.4 | 1.6 | 20.5 | 3.7 |
| 0 1 5 | 2.0347 | 44.49 | 4 | 21.2 | 0.5 | 19.5 | 3.3 |
| 2 2 0 | 2.0271 | 44.67 | 4 | 76.3 | 5.9 | 32.0 | 8.7 |
| 0 3 3 | 2.0154 | 44.94 | 4 | 59.8 | 3.6 | 13.8 | 1.6 |
| 1 2 3 | 2.0098 | 45.07 | 4 | 59.8 | 3.5 | 16.3 | 2.2 |
| 2 2 −4 | 2.0006 | 45.29 | 4 | 77.6 | 5.9 | 17.4 | 2.5 |
| 1 0 4 | 1.9867 | 45.63 | 2 | 33.5 | 0.5 | 39.4 | 6.4 |
| 1 2 −5 | 1.9840 | 45.69 | 4 | 51.2 | 2.5 | 14.0 | 1.6 |
| 1 0 −6 | 1.9556 | 46.39 | 2 | 68.9 | 2.2 | 20.0 | 1.6 |
| 2 0 2 | 1.9122 | 47.51 | 2 | 63.4 | 1.8 | 12.5 | 0.6 |
| 1 1 −6 | 1.8901 | 48.10 | 4 | 33.0 | 0.9 | 22.7 | 3.9 |
| 1 3 −4 | 1.8800 | 48.38 | 4 | 38.8 | 1.3 | 17.4 | 2.2 |
| 2 2 1 | 1.8688 | 48.69 | 4 | 171.3 | 24.4 | 50.2 | 18.5 |
| 2 1 2 | 1.8509 | 49.19 | 4 | 24.9 | 0.5 | 24.2 | 4.2 |
| 0 4 0 | 1.8415 | 49.45 | 2 | 80.5 | 2.6 | 31.5 | 3.6 |
| 2 2 −5 | 1.8377 | 49.56 | 4 | 172.8 | 23.9 | 60.6 | 26.2 |
| 0 2 5 | 1.8354 | 49.63 | 4 | 66.3 | 3.5 | 32.4 | 7.5 |
| 0 4 1 | 1.8143 | 50.25 | 4 | 109.7 | 9.3 | 35.9 | 9.0 |
| 2 1 −6 | 1.8110 | 50.35 | 4 | 10.1 | 0.1 | 23.6 | 3.9 |
| 0 3 4 | 1.7999 | 50.68 | 4 | 40.3 | 1.2 | 7.6 | 0.4 |
| 2 3 −1 | 1.7950 | 50.82 | 4 | 24.4 | 0.4 | 20.1 | 2.8 |
| 2 3 −3 | 1.7857 | 51.11 | 4 | 10.8 | 0.1 | 17.8 | 2.1 |
| 3 0 −2 | 1.7813 | 51.24 | 2 | 78.8 | 2.3 | 26.3 | 2.3 |
| 3 0 −4 | 1.7677 | 51.67 | 2 | 55.9 | 1.1 | 28.1 | 2.6 |
| 0 0 6 | 1.7642 | 51.78 | 2 | 218.8 | 17.3 | 77.4 | 19.9 |
| 1 2 4 | 1.7485 | 52.28 | 4 | 50.7 | 1.8 | 8.3 | 0.4 |
| 1 4 −1 | 1.7430 | 52.46 | 4 | 61.3 | 2.6 | 15.5 | 1.6 |
| 3 1 −2 | 1.7314 | 52.83 | 4 | 16.2 | 0.2 | 45.8 | 13.5 |
| 1 2 −6 | 1.7272 | 52.97 | 4 | 77.6 | 4.1 | 27.0 | 4.7 |
| 1 4 0 | 1.7219 | 53.15 | 4 | 46.0 | 1.4 | 19.9 | 2.5 |
| 3 1 −4 | 1.7189 | 53.25 | 4 | 58.6 | 2.3 | 41.7 | 11.0 |
| 1 4 −2 | 1.7177 | 53.29 | 4 | 40.1 | 1.1 | 12.2 | 0.9 |
| 1 3 3 | 1.7157 | 53.35 | 4 | 30.3 | 0.6 | 30.3 | 5.8 |
| 0 1 6 | 1.7157 | 53.36 | 4 | 40.0 | 1.1 | 7.3 | 0.3 |
| 2 3 −4 | 1.7100 | 53.55 | 4 | 51.4 | 1.8 | 16.2 | 1.6 |
| 1 3 −5 | 1.6995 | 53.90 | 4 | 45.1 | 1.3 | 47.4 | 14.0 |
| 2 2 2 | 1.6971 | 53.99 | 4 | 71.7 | 3.4 | 19.2 | 2.3 |
| 3 1 −1 | 1.6715 | 54.88 | 4 | 31.4 | 0.6 | 18.2 | 2.0 |
| 2 2 −6 | 1.6662 | 55.07 | 4 | 47.7 | 1.4 | 7.8 | 0.4 |
| 1 4 1 | 1.6592 | 55.32 | 4 | 76.4 | 3.6 | 5.0 | 0.1 |
| 1 4 −3 | 1.6518 | 55.59 | 4 | 110.5 | 7.5 | 40.3 | 9.6 |
| 0 4 3 | 1.6326 | 56.31 | 4 | 115.5 | 8.0 | 66.6 | 25.7 |
| 2 3 1 | 1.6254 | 56.58 | 4 | 47.7 | 1.3 | 21.8 | 2.7 |
| 3 0 0 | 1.6187 | 56.83 | 2 | 186.1 | 10.1 | 62.6 | 11.2 |
| 3 2 −3 | 1.6172 | 56.89 | 4 | 139.4 | 11.3 | 37.4 | 8.0 |
| 2 3 −5 | 1.6049 | 57.37 | 4 | 58.9 | 2.0 | 11.5 | 0.7 |
| 3 2 −2 | 1.6036 | 57.42 | 4 | 73.7 | 3.1 | 25.2 | 3.6 |
| 0 3 5 | 1.6034 | 57.43 | 4 | 24.8 | 0.4 | 38.0 | 8.1 |
| 3 2 −4 | 1.5937 | 57.81 | 4 | 50.1 | 1.4 | 22.6 | 2.8 |
| 0 2 6 | 1.5911 | 57.91 | 4 | 60.0 | 2.0 | 31.3 | 5.4 |
| 3 0 −6 | 1.5885 | 58.01 | 2 | 160.7 | 7.2 | 40.7 | 4.6 |
| 3 1 0 | 1.5809 | 58.32 | 4 | 39.5 | 0.9 | 18.8 | 1.9 |
| 1 4 2 | 1.5674 | 58.87 | 4 | 58.3 | 1.8 | 15.3 | 1.3 |
| 1 4 −4 | 1.5581 | 59.26 | 4 | 54.3 | 1.6 | 9.3 | 0.5 |
| 3 1 −6 | 1.5528 | 59.48 | 4 | 58.3 | 1.8 | 24.8 | 3.3 |
| 3 2 −5 | 1.5377 | 60.13 | 4 | 66.6 | 2.3 | 29.3 | 4.5 |
| 1 2 5 | 1.5350 | 60.24 | 4 | 144.5 | 10.7 | 39.2 | 8.0 |
| 2 2 3 | 1.5323 | 60.36 | 4 | 61.3 | 1.9 | 43.6 | 9.9 |
| 1 3 −6 | 1.5297 | 60.47 | 4 | 43.8 | 1.0 | 14.7 | 1.1 |
| 2 4 −2 | 1.5213 | 60.84 | 4 | 59.2 | 1.8 | 17.1 | 1.5 |
| 1 2 −7 | 1.5176 | 61.00 | 4 | 139.1 | 9.7 | 37.7 | 7.3 |
| 0 4 4 | 1.5116 | 61.28 | 4 | 37.5 | 0.7 | 18.1 | 1.7 |
| 2 4 −1 | 1.5087 | 61.41 | 4 | 90.3 | 4.0 | 18.0 | 1.6 |
| 2 4 −3 | 1.5031 | 61.66 | 4 | 74.2 | 2.7 | 23.6 | 2.8 |
| 2 0 4 | 1.4928 | 62.13 | 2 | 174.2 | 7.3 | 49.2 | 6.0 |
| 3 2 0 | 1.4819 | 62.64 | 4 | 51.3 | 1.2 | 16.7 | 1.4 |
| 2 0 −8 | 1.4614 | 63.62 | 2 | 163.9 | 6.1 | 52.1 | 6.5 |
| 1 4 3 | 1.4606 | 63.66 | 4 | 97.6 | 4.3 | 39.5 | 7.5 |
| 0 5 1 | 1.4592 | 63.73 | 4 | 48.8 | 1.1 | 16.1 | 1.2 |
| 3 3 −3 | 1.4517 | 64.10 | 4 | 72.2 | 2.3 | 35.2 | 5.9 |
| 1 4 −5 | 1.4506 | 64.15 | 4 | 77.6 | 2.7 | 22.6 | 2.4 |
| 3 1 −7 | 1.4439 | 64.48 | 4 | 33.3 | 0.5 | 27.6 | 3.6 |
| 3 3 −2 | 1.4419 | 64.58 | 4 | 54.2 | 1.3 | 22.1 | 2.3 |
| 1 1 6 | 1.4369 | 64.84 | 4 | 26.8 | 0.3 | 23.8 | 2.7 |
| 3 3 −4 | 1.4346 | 64.95 | 4 | 24.5 | 0.3 | 17.9 | 1.5 |
| 1 5 −1 | 1.4213 | 65.64 | 4 | 34.3 | 0.5 | 26.0 | 3.1 |
| 1 1 −8 | 1.4203 | 65.69 | 4 | 51.1 | 1.1 | 46.5 | 9.9 |
| 0 5 2 | 1.4193 | 65.74 | 4 | 30.1 | 0.4 | 19.5 | 1.7 |
| 3 3 −1 | 1.4067 | 66.40 | 4 | 27.8 | 0.3 | 28.0 | 3.6 |
| 2 4 1 | 1.4037 | 66.56 | 4 | 87.8 | 3.2 | 37.7 | 6.4 |
| 0 2 7 | 1.3989 | 66.82 | 4 | 43.8 | 0.8 | 20.1 | 1.8 |
| 3 3 −5 | 1.3933 | 67.12 | 4 | 14.0 | 0.1 | 29.9 | 4.0 |
| 3 2 1 | 1.3929 | 67.15 | 4 | 52.4 | 1.1 | 15.6 | 1.1 |
| 2 4 −5 | 1.3904 | 67.28 | 4 | 83.9 | 2.8 | 38.4 | 6.6 |
| 0 4 5 | 1.3894 | 67.34 | 4 | 100.1 | 4.0 | 52.6 | 12.3 |
| 3 0 2 | 1.3873 | 67.46 | 2 | 31.3 | 0.2 | 23.1 | 1.2 |
| 2 2 4 | 1.3835 | 67.67 | 4 | 50.3 | 1.0 | 18.6 | 1.5 |
| 1 3 −7 | 1.3784 | 67.95 | 4 | 57.3 | 1.3 | 26.2 | 3.0 |
| 1 5 1 | 1.3747 | 68.16 | 4 | 56.4 | 1.3 | 29.1 | 3.7 |
| 1 5 −3 | 1.3705 | 68.39 | 4 | 45.7 | 0.8 | 20.2 | 1.8 |
| 3 2 −7 | 1.3673 | 68.58 | 4 | 44.8 | 0.8 | 31.7 | 4.4 |
| 3 1 2 | 1.3633 | 68.81 | 4 | 44.0 | 0.7 | 34.5 | 5.1 |
| 1 2 6 | 1.3613 | 68.92 | 4 | 62.3 | 1.5 | 25.1 | 2.7 |
| 2 2 −8 | 1.3584 | 69.09 | 4 | 43.5 | 0.7 | 16.0 | 1.1 |
| 3 0 −8 | 1.3559 | 69.24 | 2 | 66.1 | 0.8 | 26.7 | 1.5 |
| 1 4 4 | 1.3506 | 69.55 | 4 | 23.4 | 0.2 | 15.7 | 1.1 |
| 4 0 −4 | 1.3500 | 69.58 | 2 | 144.1 | 3.9 | 54.5 | 6.3 |
| 1 2 −8 | 1.3472 | 69.75 | 4 | 50.5 | 1.0 | 18.4 | 1.4 |

### Limits

As a test, six supercells were drawn from the harmonic phonons' own distribution of displacements, with zero-point motion. This is the rms force that the harmonic constants miss in them, as a share of the whole, at the first of 100, 300 and 600 K where it passes 40%. A large share need not shift an element's mean frequency much.

| T (K) | All atoms of S21 | O | K | Se | Ag |
| --- | --- | --- | --- | --- | --- |
| 300 | 30% | 31% | 34% | 26% | 46% |
| 600 | 43% | 46% | 54% | 33% | 69% |

Texture, absorption, anomalous scattering and diffuse scattering are left out. In S21 43% of the rms force at 600 K isn't harmonic, so its values at that temperature and above are rough. For Ag in S21 46% of the rms force isn't harmonic at 300 K, so that element's motion is rough from there. No separate long-range electric term is added to the phonons, so the splitting of longitudinal from transverse optical modes is missing at Γ and rough near it.

## Local structure and the atoms' vibrations of polymorph S21

The phonons here are calculated in the learned interatomic potential that was used for the structure search.

Total scattering and X-ray absorption fine structure see distances between atoms, blurred by vibration. Neighbours tend to move together, so the blur is less than their separate motions would give. For two atoms joined by the unit vector d, the mean square relative displacement is σ² = d·U₁·d + d·U₂·d − 2⟨(d·u₁)(d·u₂)⟩, where U is an atom's own mean square displacement and the last term is summed over all the phonons with their phases.

### Polymorph S21

The phonons are the learned potential's, from a supercell of 336 atoms and a mesh of 12×8×6 wave vectors. Distances are those of its static structure, with no thermal expansion.

#### Near contacts

Each row is a set of contacts that symmetry makes equal, in the first shell of its two elements. Two elements are listed if their shortest distance is within 1.25 times the larger of their nearest-neighbour distances. A shell ends at the widest gap in their distances that begins within 1.35 times the shortest. σ² is in Å². The last column is the share of the two atoms' separate motion at 300 K that their moving together removes.

| Pair | Length (Å) | In the primitive cell | σ² at 20 K | σ² at 100 K | σ² at 200 K | σ² at 300 K | σ² at 450 K | σ² at 600 K | Correlation |
| --- | --- | --- | --- | --- | --- | --- | --- | --- | --- |
| K–O | 2.597 | 2 | 0.0051 | 0.0058 | 0.0081 | 0.0109 | 0.0154 | 0.0201 | 61% |
| K–O | 2.631 | 2 | 0.0060 | 0.0067 | 0.0095 | 0.0129 | 0.0184 | 0.0240 | 70% |
| K–O | 2.669 | 2 | 0.0063 | 0.0073 | 0.0105 | 0.0145 | 0.0208 | 0.0273 | 60% |
| K–O | 2.679 | 2 | 0.0056 | 0.0067 | 0.0097 | 0.0133 | 0.0190 | 0.0249 | 56% |
| K–O | 2.694 | 2 | 0.0061 | 0.0071 | 0.0102 | 0.0140 | 0.0200 | 0.0262 | 58% |
| K–O | 2.699 | 2 | 0.0067 | 0.0079 | 0.0116 | 0.0160 | 0.0231 | 0.0303 | 55% |
| K–O | 2.714 | 2 | 0.0069 | 0.0088 | 0.0136 | 0.0192 | 0.0278 | 0.0367 | 57% |
| K–O | 2.727 | 2 | 0.0060 | 0.0081 | 0.0129 | 0.0182 | 0.0265 | 0.0349 | 45% |
| K–O | 2.738 | 2 | 0.0069 | 0.0084 | 0.0127 | 0.0176 | 0.0255 | 0.0336 | 64% |
| K–O | 2.744 | 2 | 0.0068 | 0.0083 | 0.0124 | 0.0172 | 0.0249 | 0.0328 | 53% |
| K–O | 2.767 | 2 | 0.0077 | 0.0098 | 0.0154 | 0.0218 | 0.0317 | 0.0418 | 48% |
| K–O | 2.768 | 2 | 0.0076 | 0.0101 | 0.0162 | 0.0230 | 0.0336 | 0.0444 | 50% |
| K–O | 2.777 | 2 | 0.0075 | 0.0093 | 0.0143 | 0.0201 | 0.0292 | 0.0384 | 50% |
| K–O | 2.793 | 2 | 0.0067 | 0.0100 | 0.0167 | 0.0238 | 0.0349 | 0.0461 | 35% |
| K–O | 2.848 | 2 | 0.0079 | 0.0107 | 0.0173 | 0.0246 | 0.0359 | 0.0474 | 43% |
| K–O | 2.891 | 2 | 0.0091 | 0.0126 | 0.0208 | 0.0298 | 0.0438 | 0.0579 | 41% |
| K–O | 2.915 | 2 | 0.0096 | 0.0143 | 0.0240 | 0.0347 | 0.0510 | 0.0676 | 30% |
| K–O | 2.955 | 2 | 0.0097 | 0.0148 | 0.0251 | 0.0362 | 0.0534 | 0.0707 | 26% |
| Se–O | 1.678 | 2 | 0.0016 | 0.0016 | 0.0016 | 0.0017 | 0.0019 | 0.0021 | 95% |
| Se–O | 1.691 | 2 | 0.0016 | 0.0016 | 0.0017 | 0.0017 | 0.0020 | 0.0023 | 93% |
| Se–O | 1.694 | 2 | 0.0017 | 0.0017 | 0.0017 | 0.0018 | 0.0020 | 0.0024 | 94% |
| Se–O | 1.695 | 2 | 0.0017 | 0.0017 | 0.0017 | 0.0018 | 0.0020 | 0.0024 | 93% |
| Se–O | 1.700 | 2 | 0.0017 | 0.0017 | 0.0017 | 0.0018 | 0.0021 | 0.0024 | 94% |
| Se–O | 1.710 | 2 | 0.0017 | 0.0017 | 0.0018 | 0.0019 | 0.0021 | 0.0025 | 95% |
| Ag–O | 2.289 | 2 | 0.0040 | 0.0046 | 0.0062 | 0.0083 | 0.0116 | 0.0152 | 77% |
| Ag–O | 2.346 | 2 | 0.0049 | 0.0059 | 0.0086 | 0.0118 | 0.0170 | 0.0223 | 75% |
| Ag–O | 2.489 | 2 | 0.0061 | 0.0087 | 0.0142 | 0.0202 | 0.0296 | 0.0391 | 52% |
| Ag–O | 2.494 | 2 | 0.0061 | 0.0097 | 0.0162 | 0.0232 | 0.0341 | 0.0451 | 45% |
| Ag–O | 2.957 | 2 | 0.0080 | 0.0135 | 0.0236 | 0.0342 | 0.0506 | 0.0671 | 22% |
| Ag–O | 3.018 | 2 | 0.0093 | 0.0170 | 0.0303 | 0.0443 | 0.0656 | 0.0871 | 24% |

Where a shell is narrow, a measurement sees its thermal σ² and the static variance of its lengths added together. By kind, and split at any gap of over 0.2 Å, these are:

| Pair | Contacts in the primitive cell | Mean length (Å) | Static variance (Å²) | Thermal σ² at 20 K (Å²) | At 300 K | Range of lengths (Å) | Range of σ² at 300 K |
| --- | --- | --- | --- | --- | --- | --- | --- |
| K–O | 36 | 2.756 | 0.0088 | 0.0071 | 0.0204 | 2.597 to 2.955 | 0.0109 to 0.0362 |
| Se–O | 12 | 1.695 | 0.0001 | 0.0017 | 0.0018 | 1.678 to 1.710 | 0.0017 to 0.0019 |
| Ag–O from 2.29 Å | 8 | 2.405 | 0.0080 | 0.0053 | 0.0159 | 2.289 to 2.494 | 0.0083 to 0.0232 |
| Ag–O from 2.96 Å | 4 | 2.987 | 0.0009 | 0.0087 | 0.0393 | 2.957 to 3.018 | 0.0342 to 0.0443 |

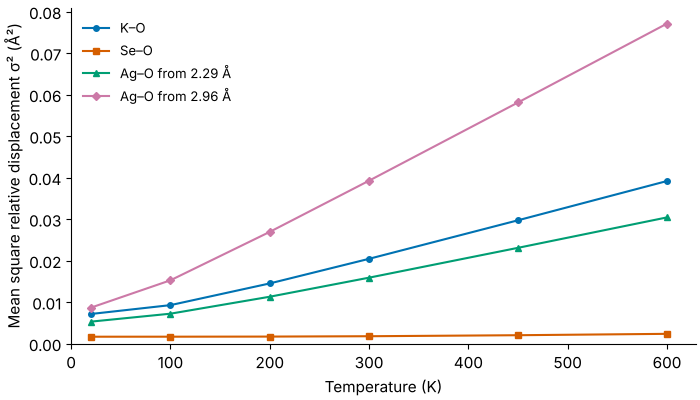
The mean σ² of each kind of near contact in S21. A stiff bond has a small value that rises slowly.

#### Pair distribution

Every pair within 13.5 Å adds a Gaussian of variance σ² at its distance. With ρᵢⱼ(r) the pairs of two elements per Å and per atom, each counted from both of its atoms, ρ the atoms per Å³ and w an element's weight, G(r) = Σ wᵢ·wⱼ·ρᵢⱼ(r)/(⟨w⟩²·r) − 4πr·ρ. Here ρ = 1/17.264. For X-rays w is taken as the atomic number, and for neutrons it is the natural element's scattering length in pymatgen's table. At 300 K, in 1/Å²:

| r (Å) | X-rays | neutrons |
| --- | --- | --- |
| 1.20 | −0.87 | −0.87 |
| 1.30 | −0.95 | −0.95 |
| 1.40 | −1.02 | −1.02 |
| 1.50 | −1.09 | −1.09 |
| 1.60 | −0.75 | −0.42 |
| 1.70 | 3.12 | 6.59 |
| 1.80 | −1.09 | −0.92 |
| 1.90 | −1.38 | −1.38 |
| 2.00 | −1.45 | −1.45 |
| 2.10 | −1.44 | −1.45 |
| 2.20 | −1.18 | −1.19 |
| 2.30 | −0.85 | −0.87 |
| 2.40 | −0.88 | −0.86 |
| 2.50 | −0.81 | −0.36 |
| 2.60 | −0.27 | 1.68 |
| 2.70 | −0.21 | 1.69 |
| 2.80 | −0.74 | −0.06 |
| 2.90 | −1.20 | −0.88 |
| 3.00 | −1.51 | −1.33 |
| 3.10 | −1.45 | −1.45 |
| 3.20 | −0.48 | −1.08 |
| 3.30 | 1.56 | −0.17 |
| 3.40 | 3.34 | 0.76 |
| 3.50 | 3.91 | 1.32 |
| 3.60 | 3.41 | 1.46 |
| 3.70 | 2.35 | 1.23 |
| 3.80 | 1.49 | 0.88 |
| 3.90 | 0.95 | 0.56 |
| 4.00 | 0.40 | 0.20 |
| 4.10 | −0.27 | −0.24 |
| 4.20 | −0.84 | −0.61 |
| 4.30 | −1.09 | −0.77 |
| 4.40 | −1.17 | −0.77 |
| 4.50 | −1.29 | −0.79 |
| 4.60 | −1.51 | −0.96 |
| 4.70 | −1.71 | −1.19 |
| 4.80 | −1.68 | −1.17 |
| 4.90 | −1.33 | −0.72 |
| 5.00 | −0.83 | −0.01 |
| 5.10 | −0.46 | 0.61 |
| 5.20 | −0.24 | 0.95 |
| 5.30 | −0.11 | 1.06 |
| 5.40 | −0.19 | 0.93 |
| 5.50 | −0.59 | 0.61 |
| 5.60 | −0.83 | 0.36 |
| 5.70 | −0.63 | 0.33 |
| 5.80 | −0.08 | 0.54 |
| 5.90 | 0.79 | 1.09 |
| 6.00 | 1.64 | 1.60 |
| 6.10 | 2.04 | 1.52 |
| 6.20 | 2.06 | 0.90 |
| 6.30 | 1.98 | 0.21 |
| 6.40 | 1.79 | −0.30 |
| 6.50 | 1.28 | −0.67 |
| 6.60 | 0.46 | −0.97 |
| 6.70 | −0.32 | −1.19 |
| 6.80 | −0.71 | −1.22 |
| 6.90 | −0.71 | −1.08 |
| 7.00 | −0.58 | −0.86 |
| 7.10 | −0.46 | −0.58 |
| 7.20 | −0.33 | −0.27 |
| 7.30 | −0.20 | −0.04 |
| 7.40 | −0.10 | 0.00 |
| 7.50 | −0.10 | −0.09 |
| 7.60 | −0.19 | −0.18 |
| 7.70 | −0.37 | −0.25 |
| 7.80 | −0.61 | −0.34 |
| 7.90 | −0.87 | −0.48 |
| 8.00 | −1.01 | −0.51 |

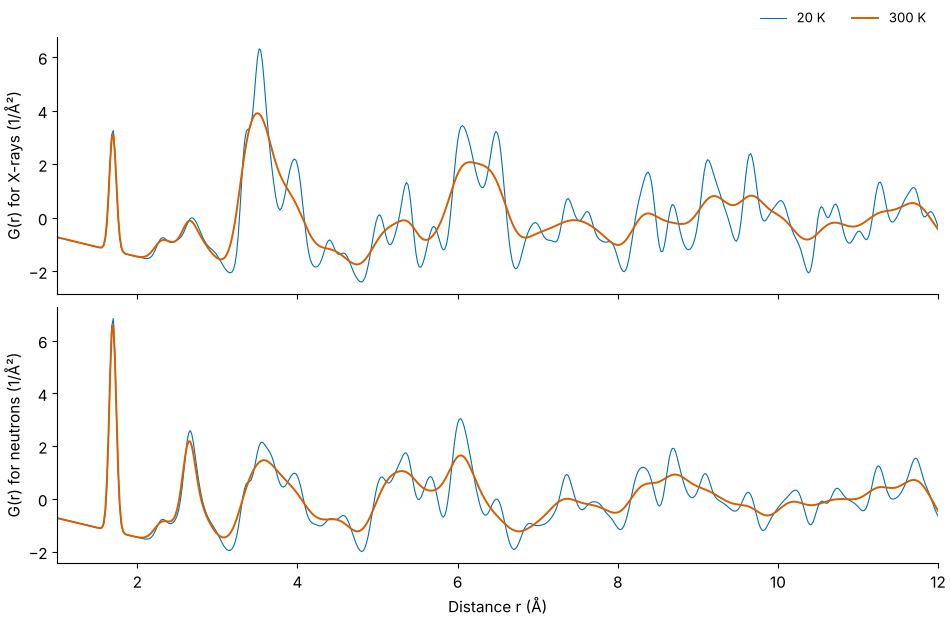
The reduced pair distribution function of S21 at 20 and 300 K, weighted for X-rays and for neutrons. The peaks' widths come from harmonic vibration alone, with no instrument's blur.

#### Kinetic energies and isotopes

An atom's kinetic energy K is half of its share of every mode's energy, and its mean force constant is its mass times its mean square angular frequency. K exceeds the classical 3kT/2 by an amount that, when hot, goes as the force constant over the mass, so among one element's sites the stiffest draws the heavy isotopes most. Modes too soft to count elsewhere are given their classical energy here. For a nominal isotope one unit heavier than the element's mean mass m, whether or not it has one, ln β = (K/kT − 3/2)/(m + 1), to first order in the mass. For the first site below at 300 K that is (52.925/25.852 − 1.5)/(16.00 + 1) = 32.19×10⁻³. Between two phases at equilibrium the difference of their 1000 ln β is the vibrational part of the fractionation, per thousand. In the heaviest elements the nucleus's size matters more.

| Element | Atoms | Nearest neighbour (Å) | K at 20 K (meV) | K at 300 K | K at 600 K | Force constant (N/m) | 1000 ln β at 300 K | At 600 K |
| --- | --- | --- | --- | --- | --- | --- | --- | --- |
| O | 2 | 1.695 | 36.497 | 52.925 | 85.460 | 210 | 32.19 | 8.99 |
| O | 2 | 1.691 | 37.005 | 53.266 | 85.659 | 215 | 32.97 | 9.22 |
| O | 2 | 1.678 | 38.999 | 54.400 | 86.335 | 234 | 35.55 | 9.99 |
| O | 2 | 1.694 | 38.767 | 53.846 | 85.929 | 222 | 34.29 | 9.53 |
| O | 2 | 1.700 | 36.501 | 52.795 | 85.345 | 206 | 31.90 | 8.86 |
| O | 2 | 1.710 | 36.748 | 52.744 | 85.284 | 204 | 31.78 | 8.79 |
| K | 2 | 2.669 | 13.058 | 40.389 | 78.370 | 51 | 1.55 | 0.39 |
| K | 2 | 2.597 | 12.638 | 40.314 | 78.332 | 48 | 1.48 | 0.37 |
| K | 2 | 2.631 | 12.917 | 40.396 | 78.374 | 51 | 1.56 | 0.39 |
| Se | 2 | 1.694 | 23.451 | 46.918 | 82.092 | 593 | 3.94 | 1.10 |
| Se | 2 | 1.678 | 23.509 | 47.074 | 82.195 | 608 | 4.01 | 1.12 |
| Ag | 2 | 2.289 | 7.340 | 39.411 | 77.876 | 55 | 0.22 | 0.06 |

### Limits

As a test, six supercells were drawn from the harmonic phonons' own distribution of displacements, with zero-point motion. This is the rms force that the harmonic constants miss in them, as a share of the whole, at the first of 100, 300 and 600 K where it passes 40%. A large share need not shift an element's mean frequency much.

| T (K) | All atoms of S21 | O | K | Se | Ag |
| --- | --- | --- | --- | --- | --- |
| 300 | 30% | 31% | 34% | 26% | 46% |
| 600 | 43% | 46% | 54% | 33% | 69% |

The motion is harmonic, so the peaks are symmetric. These values have no error bar of their own. In S21 43% of the rms force at 600 K isn't harmonic, so its values at that temperature and above are rough. For Ag in S21 46% of the rms force isn't harmonic at 300 K, so that element's motion is rough from there. No separate long-range electric term is added to the phonons, so the splitting of longitudinal from transverse optical modes is missing at Γ and rough near it.
